# Simulated properties of Li2Cr2AsBr5, polymorph S15

The nominal charges in Li2Cr2AsBr5 are Li +1, Cr +3, As -3 and Br -1. A structure search gave the polymorphs and their orderings their names. “The learned potential” is the interatomic potential of that search. Our DFT code, like VASP, is a plane-wave DFT code. r²SCAN+EpsX is a hybrid whose share of exact exchange is set by the crystal's calculated ε∞. These logs supplement a report on the compound, whose other calculations supply the inputs that aren't derived here.

S15, an ordered state, as relaxed in r²SCAN+rVV10 with no U, in fractional coordinates:
Cm; a 20.918, b 3.659, c 13.106, α 90.0, β 105.2, γ 90.0
Li 2a 0.437 0.500 0.036
Li 2a 0.492 0.500 0.786
Li 2a 0.436 0.500 0.535
Li 2a 0.380 0.500 0.282
Cr 2a 0.087 0.500 0.514
Cr 2a 0.097 0.500 0.031
Cr 2a 0.275 0.000 0.037
Cr 2a 0.284 0.000 0.555
As 2a 0.177 0.000 0.604
As 2a 0.195 0.500 0.465
Br 2a 0.126 0.000 0.913
Br 2a 0.017 0.500 0.655
Br 2a 0.463 0.000 0.909
Br 2a 0.076 0.000 0.152
Br 2a 0.409 0.000 0.160
Br 2a 0.296 0.500 0.916
Br 2a 0.358 0.500 0.668
Br 2a 0.246 0.500 0.155
Br 2a 0.013 0.000 0.401
Br 2a 0.355 0.000 0.414
Li has 6 Br at 2.61–2.96 Å; Cr has 5 or 6 As/Br at 2.49–2.83 Å; As–As contacts of 2.68 Å.
By those neighbours, the Li polyhedra share corners, edges and faces with one another and form sheets; the Cr polyhedra share edges with one another and form chains. All the bonds between cations and anions together form a three-dimensional network.

A calculation below may use another cell or other axes, or relax the structure again.

## Magnetism of Li2Cr2AsBr5, polymorph S15

These runs look for the magnetic ground state. They fix a Hubbard U, try several fillings of the open shells, and go on to compare spin orders where there are any to compare.

Starting structure, polymorph S15, as r²SCAN+rVV10 relaxed it
atoms  volume (Å³ an atom)
20     24.194

Our DFT code, linear response in r²SCAN+U, polymorph S15, in a first state, with U in = Cr 4.0 eV, cell repeated 2×1×1
Crystal: 40 atoms, lattice volume = 967.751 Å³
Cr (atom 4 and its equivalents): n₀ = 4.7753, χ₀ = -0.2614 eV⁻¹, χ = -0.1227 eV⁻¹, U = 4.227 eV
Cr (atom 5 and its equivalents): n₀ = 4.5681, χ₀ = -0.1405 eV⁻¹, χ = -0.1009 eV⁻¹, U = 2.792 eV
Cr (atom 6 and its equivalents): n₀ = 4.5684, χ₀ = -0.1407 eV⁻¹, χ = -0.1010 eV⁻¹, U = 2.795 eV
Cr (atom 7 and its equivalents): n₀ = 4.7755, χ₀ = -0.2614 eV⁻¹, χ = -0.1227 eV⁻¹, U = 4.228 eV

Our DFT code, linear response in r²SCAN+U, polymorph S15, in the lowest state of the search below, with U in = Cr 3.51 eV, cell repeated 2×1×1
Crystal: 40 atoms, lattice volume = 967.751 Å³
Cr (atom 4 and its equivalents): n₀ = 4.7762, χ₀ = -0.2740 eV⁻¹, χ = -0.1256 eV⁻¹, U = 4.215 eV
Cr (atom 5 and its equivalents): n₀ = 4.5820, χ₀ = -0.1447 eV⁻¹, χ = -0.1029 eV⁻¹, U = 2.807 eV
Cr (atom 6 and its equivalents): n₀ = 4.5823, χ₀ = -0.1449 eV⁻¹, χ = -0.1030 eV⁻¹, U = 2.809 eV
Cr (atom 7 and its equivalents): n₀ = 4.7765, χ₀ = -0.2741 eV⁻¹, χ = -0.1256 eV⁻¹, U = 4.216 eV

U by element, polymorph S15. The U used comes from the state before the last search, as the mean over that element's sites, and the last column is how far it moves when recalculated in that search's lowest state
element  U used (eV)  from             change (eV)
Cr       3.51         linear response  0.0

Occupation-matrix control in r²SCAN+U, polymorph S15, Cr with 4 electrons: 9 of 9 starts converged (the shell has 5 high-spin fillings), and the lowest 9 are listed
start                     above lowest (eV an ion)  gap (eV)  moments (μB)
↑ z2 xz yz xy, ↓ none     0.0000                    1.13      Cr |m| 3.60 to 3.65 As -0.10,-0.10
↑ xz yz x2-y2 xy, ↓ none  0.4186                    0.66      Cr |m| 3.54 to 3.66 As -0.11,-0.11
↑ xz yz xy, ↓ xz          0.6148                    1.14      Cr |m| 1.80 to 3.65 As -0.10,-0.10
↑ z2 xz yz x2-y2, ↓ none  0.6363                    0.15      Cr |m| 3.49 to 3.65 As -0.11,-0.11
↑ z2 xz x2-y2 xy, ↓ none  0.6773                    0.39      Cr |m| 3.50 to 3.66 As -0.11,-0.11
↑ z2 yz x2-y2 xy, ↓ none  0.6773                    0.39      Cr |m| 3.50 to 3.66 As -0.11,-0.11
↑ xz yz xy, ↓ xy          1.2473                    0.00      Cr |m| 1.80 to 2.12
↑ yz xy, ↓ yz xy          1.6106                    0.85      Cr |m| 0.00 to 0.13
↑ xz xy, ↓ xz xy          1.6111                    0.85      Cr |m| 0.00 to 0.13

Our DFT code, U-ramping in r²SCAN+U, polymorph S15 (some columns)
ramp step   1: up U = 0.0000 eV  F+E_penalty+E_count = -52031.51464098 eV  (n_scf = 30, accepted)
ramp step   2: up U = 0.2500 eV  F+E_penalty+E_count = -52031.14785526 eV  (n_scf = 12, accepted)
ramp step   3: up U = 0.5000 eV  F+E_penalty+E_count = -52030.78658075 eV  (n_scf = 12, accepted)
ramp step   4: up U = 1.0000 eV  F+E_penalty+E_count = -52030.08011408 eV  (n_scf = 12, accepted)
ramp step   5: up U = 1.5000 eV  F+E_penalty+E_count = -52029.39440438 eV  (n_scf = 12, accepted)
ramp step   6: up U = 2.2500 eV  F+E_penalty+E_count = -52028.40308768 eV  (n_scf = 13, accepted)
ramp step   7: up U = 3.0000 eV  F+E_penalty+E_count = -52027.45430556 eV  (n_scf = 13, accepted)
ramp step   8: up U = 3.5100 eV  F+E_penalty+E_count = -52026.83224657 eV  (n_scf = 12, accepted)

The routes to the ground state at that U, polymorph S15. Each is named for its start, which the run is free to leave. The fillings tried have the nominal charge's count of electrons, or one within an electron of it. Where none of them beat the state that the search began with, an element's lowest filling is that state's
route                          E (eV)        gap (eV)  moments (μB)
lowest of all                  -52026.83225  1.129     Cr +3.65,+3.60,+3.60,+3.65 As -0.10,-0.10
each element's lowest filling  -52026.83225  1.129     Cr +3.65,+3.60,+3.60,+3.65 As -0.10,-0.10
Our code's search              -52026.83225  1.129     Cr +3.65,+3.60,+3.60,+3.65 As -0.10,-0.10
U-ramping                      -52026.83225  1.129     Cr +3.65,+3.60,+3.60,+3.65 As -0.10,-0.10

Unlike fillings after relaxation of the cell and atoms in r²SCAN+U+D4, polymorph S15. The spin orders are calculated on filling 1
state      atoms  volume (Å³ an atom)  space group  E (eV)        gap (eV)  moments (μB)
filling 1  20     25.121               C2/m         -52028.81331  0.818     Cr +3.76,+3.63,+3.63,+3.76 As -0.14,-0.14
filling 2  20     24.805               C2           -52026.35059  0.839     Cr +3.75,+1.80,+1.80,+3.75 As -0.14,-0.14

The same in HSE06+D4, polymorph S15
state      E (eV)        gap (eV)  moments (μB)
filling 1  -51917.36144  1.353     Cr +3.64,+3.59,+3.59,+3.64
filling 2  -51914.89804  1.365     Cr +3.64,+1.82,+1.82,+3.64

The primitive cell to which the supercells and wavevectors below refer, and its spins, polymorph S15
a =   0.0001  -3.7021  -0.0001  (Å; length 3.702)
b = -10.6720   1.8512  -0.0432  (Å; length 10.831)
c =   3.4134  -0.0003 -12.7027  (Å; length 13.153)
element  fractional position   moment (μB)
Cr       0.5825 0.1657 0.5045  +3.76
Cr       0.5969 0.1950 0.0337  +3.63
Cr       0.2736 0.5483 0.0353  +3.63
Cr       0.2882 0.5776 0.5645  +3.76

Collinear spin orders in r²SCAN+U, polymorph S15: the lowest 14 of 26, each against parallel spins in its own supercell (rows of the matrix on the primitive cell)
supercell    spins         above parallel (meV a primitive cell)  gap (eV)
100/010/003  uuuuuuuuuddu  0.779                                  0.77
100/030/001  uuuuuuuudddd  1.684                                  0.78
100/011/002  uuuuduud      1.738                                  0.80
100/020/001  udduduud      2.072                                  0.80
100/010/001  uddu          2.337                                  0.77
100/011/002  uuduuduu      2.386                                  0.77
100/010/001  uudu          2.697                                  0.77
100/020/001  uuuudddd      2.923                                  0.80
100/020/001  uududdud      3.350                                  0.80
100/010/002  uududdud      3.876                                  0.77
100/020/001  uuuddddu      135.092                                0.58
100/010/001  uuud          135.208                                0.60
100/020/001  uudddduu      135.577                                0.58
100/020/001  ududdudu      136.405                                0.58

The order that is called the lowest from here on, polymorph S15
uuuu in 100/010/001

Heisenberg fit, E = −Σ J s·s′ over pairs of unit spins within 7.0 Å, polymorph S15: 26 orders, rms energy 157.615 meV, rms miss of an order that is left out 23.878 meV
pair   distance (Å)  pairs a cell  J (meV)         error (meV)
Cr–Cr  3.70–3.70     4             24.072          1.478
Cr–Cr  4.20–4.20     2             2.149           3.070
Cr–Cr  4.65–4.65     2             32.141          3.087
Cr–Cr  6.28–6.28     2             0.341           1.997
Cr–Cr  6.52–6.52     1             not determined
Cr–Cr  6.71–6.71     2             not determined
Cr–Cr  6.89–6.91     3             not determined
Cr–Cr  7.00–7.00     1             not determined

Our DFT code, HSE06, polymorph S15, the lowest order, run in supercell 100/010/003
Crystal: 60 atoms, lattice volume = 1507.244 Å³
Magnetization: 48.0000 μB (276.0000 up, 228.0000 down)
Absolute magnetization: 51.8455 μB (∫|ρ↑−ρ↓|, with the PAW one-centre terms)
E sigma→0 (E₀):  -155739.479503 eV

Our DFT code, HSE06, polymorph S15, a rival (uuuuuuuuuddu in 100/010/003), run in supercell 100/010/003
Crystal: 60 atoms, lattice volume = 1507.244 Å³
Magnetization: 32.0000 μB (268.0000 up, 236.0000 down)
Absolute magnetization: 51.8367 μB (∫|ρ↑−ρ↓|, with the PAW one-centre terms)
E sigma→0 (E₀):  -155739.478474 eV

That rival above the lowest order, polymorph S15. It is the closest among the orders that fit one supercell with the lowest, kept their moments before the hybrid and differ from it in the fitted pairs' alignments. The hybrid's difference is rounded to a hundredth of a meV
functional  meV a primitive cell
r²SCAN+U    0.779
HSE06       0.340

Classical Monte Carlo on the fitted couplings, without anisotropy, polymorph S15. Those that aren't determined keep the damped fit's own values. The order parameter m is the root of the spins' share in their strongest wavevector, and the other columns are the largest cell's. χ is from the net moment's mean square with nothing subtracted, so in a cell with a net moment it grows with the cell
T (K)  m, 320 spins  m, 1344 spins  m, 4224 spins  C (k_B a spin)  χ (μB/T a spin)  net moment / saturation  wavevector
19.2   0.858         0.858          0.872          0.98            511              0.871                    0 0 0
23.7   0.838         0.826          0.837          1.06            381              0.837                    0 0 0
31.5   0.760         0.724          0.791          1.22            256              0.790                    0 0 0
41.8   0.632         0.658          0.714          0.93            157              0.712                    0 0 0
51.7   0.564         0.467          0.619          1.20            94.4             0.614                    0 0 0
68.6   0.505         0.350          0.336          1.07            11.4             0.243                    0 0 0.167
84.8   0.468         0.302          0.235          0.89            3.83             0.144                    0 0 0
113    0.429         0.273          0.177          1.11            0.562            0.065                    0 0.125 0.833
149    0.386         0.230          0.144          0.97            0.323            0.057                    0 0 0.167

Peaks in that Monte Carlo, polymorph S15
spins  peak of m's variance (K)  maximum of smoothed C (K)  its height (k_B a spin)
320    43.68                     91                         1.21
1344   53.65                     68.6                       1.12
4224   61.16                     63.9                       1.25
peak of m's variance for 8 sets of couplings drawn from the fit's errors, each cooled through half as many temperatures, 320 spins (K): 100.65, 86.19, 90.39, 48.98, 50.12, 47.38, 85.06, 120.28
their standard deviation (K): 27.06
m at the lowest temperature (2 K), from the smallest cell to the largest: 0.988, 0.987, 0.988
the largest cell's strongest wavevector at the 33 temperatures below the peak: 0 0 0 at 33
its highest m there: 0.988

The lowest order after its own relaxation in r²SCAN+U+D4, polymorph S15
state         atoms  volume (Å³ an atom)  space group  E (eV)        gap (eV)  moments (μB)
lowest order  20     25.121               C2/m         -52028.81331  0.818     Cr +3.76,+3.63,+3.63,+3.76 As -0.14,-0.14



Our DFT code, the lowest of the runs with spin–orbit coupling, polymorph S15. Fully relativistic potentials give this energy a zero of its own.
r²SCAN+U gives a shell that isn't half full too little orbital moment, in an f shell by several times, so its orbital and total moments here are unreliable
Magnetization: |M| = 15.9996 μB,  M = (-0.0032, +15.9996, -0.0256) μB
E sigma→0 (E₀):  -51982.714854 eV
--- Hubbard shell moments (per corrected site; Tr N in electrons; μ in μ_B) ---
  shell 0 (Cr): Tr N=4.7614  μ_S=(-0.0008, +4.1931, -0.0067)  μ_L=(-0.0000, -0.0006, -0.0000)  μ=(-0.0008, +4.1925, -0.0067)
  shell 1 (Cr): Tr N=4.5579  μ_S=(-0.0008, +3.9631, -0.0063)  μ_L=(+0.0000, -0.0005, +0.0000)  μ=(-0.0008, +3.9626, -0.0063)
  shell 2 (Cr): Tr N=4.5579  μ_S=(-0.0008, +3.9631, -0.0063)  μ_L=(+0.0000, -0.0005, +0.0000)  μ=(-0.0008, +3.9626, -0.0063)
  shell 3 (Cr): Tr N=4.7614  μ_S=(-0.0008, +4.1932, -0.0067)  μ_L=(-0.0000, -0.0006, -0.0000)  μ=(-0.0008, +4.1926, -0.0067)

Our DFT code, high-frequency dielectric tensor by linear response in HSE06, polymorph S15, and the hybrid's share of exact exchange
  4.353    0.002    0.177
  0.002    6.121    0.000
  0.177    0.000    3.333
3 / trace = 3 / 13.807 = 0.217
Our DFT code warned that the k-mesh looks too coarse for this response.

On the structure relaxed in r2SCAN+EpsX+D4, polymorph S15 (20 atoms, C2/m, 24.381 Å³ an atom). The gaps are between the points of a coarse k-mesh, and so are upper limits
method and order              E (eV)        gap (eV)  net moment (μB)  moments (μB)
r2SCAN+EpsX+D4, lowest order  -52024.07189  2.139     16.0             Cr +3.60,+3.59,+3.59,+3.60
HSE06+D4, lowest order        -51917.51498  1.429     16.0             Cr +3.56,+3.57,+3.57,+3.56

The lowest order's own cell after that relaxation, and its moments over 0.3 μB, polymorph S15
a =   0.0060  -3.6861  -0.0002  (Å; length 3.686)
b = -10.4845   1.8605  -0.0209  (Å; length 10.648)
c =   3.3786  -0.0062 -12.6142  (Å; length 13.059)
element  fractional position   moment (μB)
Cr       0.5840 0.1710 0.5078  +3.60
Cr       0.5978 0.1948 0.0318  +3.59
Cr       0.2727 0.5485 0.0372  +3.59
Cr       0.2866 0.5723 0.5612  +3.60

### Limits

An order is the lowest only among the collinear ones that were tried, and on the one state of the open shells that they started from. Any temperature is for classical spins with fitted couplings. For an open f shell that isn't half filled, those leave out the shell's large anisotropy, and the temperature is no prediction.

## Charges and bonding of Li2Cr2AsBr5 in polymorph S15

It is one ordered structure, in space group Cm.

Bader's analysis divides space at the surfaces across which the electron density has no gradient, so that each nucleus has a basin. The basins were found in the density of all electrons, rebuilt from the projector-augmented waves, with the weights of Yu and Trinkle in critic2. The smooth valence density was then added up in them, since a grid can't resolve the cusps at the nuclei.

The cell has 20 atoms, and these vectors in Å, which fix the axes x, y and z and all fractional coordinates: a₁ = (0.0000, -3.6585, 0.0000); a₂ = (-10.4591, 1.8293, 0.0200); a₃ = (3.4204, 0.0000, -12.6519). The density is that of r²SCAN+rVV10 in VASP at 600 eV, on a 7×3×2 mesh of k-points, and is tabulated on a grid of 64×180×240 points. A Hubbard U − J of 2.1 eV on the d shell of Cr is added, as calculated in VASP for this composition, chosen within the range tried to match HSE06's moment, and the structure is kept as it was relaxed, without a U and with the relaxation's own spins. The spins are in the lowest collinear order that was found for a cell of 20 atoms, with all parallel.

```
       N       E                     dE             d eps       ncg     rms          rms(c)
DAV:   1     0.365563102697E+04    0.36556E+04   -0.67531E+04 14698   0.382E+03
DAV:   2     0.726249751009E+03   -0.29294E+04   -0.27240E+04 14400   0.162E+03
DAV:   3    -0.127909555021E+03   -0.85416E+03   -0.80317E+03 17360   0.622E+02
DAV:   4    -0.286027516901E+03   -0.15812E+03   -0.15181E+03 17920   0.312E+02
DAV:   5    -0.305139884466E+03   -0.19112E+02   -0.18408E+02 19048   0.113E+02
DAV:   6    -0.307359459852E+03   -0.22196E+01   -0.20758E+01 18016   0.289E+01    0.382E+01
DAV:   7    -0.254716420649E+03    0.52643E+02   -0.75553E+01 16840   0.943E+01    0.186E+01
DAV:   8    -0.258898185501E+03   -0.41818E+01   -0.13595E+01 17728   0.241E+01    0.144E+01
DAV:   9    -0.259785437861E+03   -0.88725E+00   -0.30876E+00 17344   0.171E+01    0.781E+00
DAV:  10    -0.259621888976E+03    0.16355E+00   -0.15961E+00 17576   0.975E+00    0.427E+00
DAV:  11    -0.259710157475E+03   -0.88268E-01   -0.59021E-01 18400   0.665E+00    0.147E+00
DAV:  12    -0.259733467278E+03   -0.23310E-01   -0.10847E-01 17824   0.266E+00    0.745E-01
DAV:  13    -0.259731639059E+03    0.18282E-02   -0.19165E-02 17936   0.132E+00    0.439E-01
DAV:  14    -0.259730035233E+03    0.16038E-02   -0.15155E-02 16592   0.754E-01    0.201E-01
DAV:  15    -0.259730552823E+03   -0.51759E-03   -0.19705E-03 17592   0.595E-01    0.138E-01
DAV:  16    -0.259730748351E+03   -0.19553E-03   -0.54016E-04 16752   0.242E-01    0.818E-02
DAV:  17    -0.259730798416E+03   -0.50065E-04   -0.61505E-04 16240   0.192E-01    0.393E-02
DAV:  18    -0.259730826983E+03   -0.28566E-04   -0.33549E-04 16560   0.144E-01    0.224E-02
DAV:  19    -0.259730819617E+03    0.73654E-05   -0.13454E-05  9280   0.572E-02    0.126E-02
DAV:  20    -0.259730828190E+03   -0.85731E-05   -0.12628E-05  8832   0.544E-02    0.642E-03
DAV:  21    -0.259730830069E+03   -0.18786E-05   -0.88099E-06  8312   0.511E-02
   1 F= -.25973083E+03 E0= -.25973083E+03  d E =-.150753E-13  mag=    15.9997
```

This is critic2's table, with the atoms in order of atomic number. Volumes are in bohr³, each of 0.14818 Å³. The last column has the valence electrons in each basin, and the columns cp, ncp and mult, which label the sites, aren't used. Nor are Pop and Lap, the sums of the whole density and its Laplacian, which the cusps spoil.

```
* Integrated atomic properties
# Integrable properties 1 to 4
# Id   cp   ncp   Name  Z   mult     Volume            Pop             Lap          electrons
  1    1    1      Li   3   --   2.60349713E+01  2.09181807E+00 -1.29339451E-02  2.09207106E+00
  2    2    2      Li   3   --   2.56296487E+01  2.09343018E+00 -2.00801302E-01  2.09375480E+00
  3    3    3      Li   3   --   2.50777877E+01  2.09583813E+00 -4.28814899E-01  2.09568898E+00
  4    4    4      Li   3   --   2.56313937E+01  2.09354770E+00  3.45879931E-01  2.09371656E+00
  5    5    5      Cr   24  --   8.54467850E+01  2.20533514E+01 -4.66349339E-01  1.28806064E+01
  6    6    6      Cr   24  --   8.38994569E+01  2.24445558E+01 -1.11360032E-01  1.27186251E+01
  7    7    7      Cr   24  --   8.39809037E+01  2.27406123E+01  5.64691465E-02  1.27189263E+01
  8    8    8      Cr   24  --   8.54431402E+01  2.40573883E+01 -1.97757574E+00  1.28807894E+01
  9    9    9      As   33  --   2.22050856E+02  3.24023813E+01  7.49978570E-01  1.54499211E+01
  10   10   10     As   33  --   2.22223692E+02  3.21959039E+01  8.17597467E-02  1.54506774E+01
  11   11   11     Br   35  --   2.34409709E+02  3.81569598E+01 -1.19044671E+00  7.68351468E+00
  12   12   12     Br   35  --   2.40780909E+02  4.29344931E+01  2.11120441E+00  7.84282981E+00
  13   13   13     Br   35  --   2.35408010E+02  3.56068497E+01  1.98344372E+00  7.85587098E+00
  14   14   14     Br   35  --   2.51192882E+02  3.44949543E+01 -4.43508963E-02  7.65277618E+00
  15   15   15     Br   35  --   2.35416766E+02  3.60461857E+01 -4.34507341E-01  7.85646504E+00
  16   16   16     Br   35  --   2.51346957E+02  3.50911659E+01  6.12819894E-01  7.65002472E+00
  17   17   17     Br   35  --   2.27906756E+02  3.64040341E+01 -2.43183844E+00  7.72845979E+00
  18   18   18     Br   35  --   2.34525613E+02  3.44102119E+01 -5.72826724E-02  7.68427236E+00
  19   19   19     Br   35  --   2.27938554E+02  3.78319485E+01  1.03382757E+00  7.72830135E+00
  20   20   20     Br   35  --   2.41011603E+02  3.49017328E+01  3.80878327E-01  7.84270775E+00
------------------------------------------------------------------------------------------------
  Sum                            3.26535639E+03  5.30147363E+02  1.71368475E-12  1.68000000E+02
```

critic2 took 7.7 s, reading the grids included, with 16 threads (AMD EPYC).

The basins hold 168.000 of the cell's 168 valence electrons, and fill 483.88 of its 483.88 Å³. An atom's charge is the valence count that the calculation gives it, less the electrons N in its basin. Its radius is that of a sphere of the basin's volume.

The moments are sums of VASP's spin density in soft-edged spheres round the atoms, as large as can be without overlapping (radii Cr 1.13 Å). They miss the spin between the spheres, so they can lie below VASP's projected moments.

| Site | Atoms | Fractional position | Valence | N | Charge (e) | Volume (Å³) | Radius (Å) | Moment in a sphere (μB) |
| --- | --- | --- | --- | --- | --- | --- | --- | --- |
| Li1 | 1 | 0.937 0.875 0.036 | 3 | 2.092 | +0.908 | 3.86 | 0.97 | 0.00 |
| Li2 | 1 | 0.992 0.984 0.786 | 3 | 2.094 | +0.906 | 3.80 | 0.97 | 0.00 |
| Li3 | 1 | 0.936 0.871 0.535 | 3 | 2.096 | +0.904 | 3.72 | 0.96 | 0.00 |
| Li4 | 1 | 0.880 0.760 0.282 | 3 | 2.094 | +0.906 | 3.80 | 0.97 | 0.00 |
| Cr1 | 1 | 0.588 0.175 0.514 | 14 | 12.881 | +1.119 | 12.66 | 1.45 | +3.54 |
| Cr2 | 1 | 0.597 0.194 0.031 | 14 | 12.719 | +1.281 | 12.43 | 1.44 | +3.56 |
| Cr3 | 1 | 0.275 0.550 0.037 | 14 | 12.719 | +1.281 | 12.44 | 1.44 | +3.56 |
| Cr4 | 1 | 0.284 0.568 0.555 | 14 | 12.881 | +1.119 | 12.66 | 1.45 | +3.54 |
| As1 | 1 | 0.177 0.353 0.604 | 15 | 15.450 | -0.450 | 32.90 | 1.99 | -0.04 |
| As2 | 1 | 0.695 0.390 0.465 | 15 | 15.451 | -0.451 | 32.93 | 1.99 | -0.04 |
| Br1 | 1 | 0.126 0.251 0.913 | 7 | 7.684 | -0.684 | 34.74 | 2.02 | -0.01 |
| Br2 | 1 | 0.517 0.033 0.655 | 7 | 7.843 | -0.843 | 35.68 | 2.04 | 0.00 |
| Br3 | 1 | 0.463 0.927 0.909 | 7 | 7.856 | -0.856 | 34.88 | 2.03 | +0.02 |
| Br4 | 1 | 0.076 0.152 0.152 | 7 | 7.653 | -0.653 | 37.22 | 2.07 | -0.03 |
| Br5 | 1 | 0.409 0.817 0.160 | 7 | 7.856 | -0.856 | 34.89 | 2.03 | +0.02 |
| Br6 | 1 | 0.796 0.592 0.916 | 7 | 7.650 | -0.650 | 37.25 | 2.07 | -0.03 |
| Br7 | 1 | 0.858 0.716 0.668 | 7 | 7.729 | -0.729 | 33.77 | 2.01 | -0.01 |
| Br8 | 1 | 0.746 0.492 0.155 | 7 | 7.684 | -0.684 | 34.75 | 2.02 | -0.01 |
| Br9 | 1 | 0.013 0.027 0.401 | 7 | 7.728 | -0.728 | 33.78 | 2.01 | -0.01 |
| Br10 | 1 | 0.355 0.710 0.414 | 7 | 7.843 | -0.843 | 35.71 | 2.04 | 0.00 |

For an error bar the charges were found again in r²SCAN+U with lighter settings: 500 eV, a 3×1×1 mesh, a grid of 54×150×180 points and no rVV10.

```
* Integrated atomic properties
# Integrable properties 1 to 4
# Id   cp   ncp   Name  Z   mult     Volume            Pop             Lap          electrons
  1    1    1      Li   3   --   2.63321713E+01  2.09157338E+00 -1.63190559E-01  2.09246088E+00
  2    2    2      Li   3   --   2.58574307E+01  2.09274366E+00 -4.01236809E-01  2.09400066E+00
  3    3    3      Li   3   --   2.53597494E+01  2.09573137E+00  1.23865418E+00  2.09656925E+00
  4    4    4      Li   3   --   2.58898985E+01  2.09431034E+00 -3.39555828E-02  2.09423474E+00
  5    5    5      Cr   24  --   8.61257199E+01  2.18712882E+01  3.59594792E+00  1.28790683E+01
  6    6    6      Cr   24  --   8.40100201E+01  2.20074780E+01  1.47465304E-01  1.27160173E+01
  7    7    7      Cr   24  --   8.40936671E+01  2.22247533E+01  5.42805646E-01  1.27163423E+01
  8    8    8      Cr   24  --   8.61212484E+01  2.27774800E+01  2.48664477E-01  1.28792307E+01
  9    9    9      As   33  --   2.21700488E+02  3.22105261E+01 -1.36822833E+00  1.54502714E+01
  10   10   10     As   33  --   2.21886303E+02  3.18744284E+01 -1.66325928E+00  1.54511132E+01
  11   11   11     Br   35  --   2.34550996E+02  3.46021509E+01  2.49636381E+00  7.68486017E+00
  12   12   12     Br   35  --   2.40224841E+02  4.91106839E+01  4.71045037E+00  7.84224218E+00
  13   13   13     Br   35  --   2.35151718E+02  3.51544614E+01 -7.78146891E+00  7.85613298E+00
  14   14   14     Br   35  --   2.51120279E+02  3.46457605E+01  5.65064870E-01  7.65312462E+00
  15   15   15     Br   35  --   2.35159636E+02  3.48794893E+01  2.02590841E-01  7.85667732E+00
  16   16   16     Br   35  --   2.51300530E+02  4.34113865E+01 -1.62880186E+00  7.65045425E+00
  17   17   17     Br   35  --   2.27667490E+02  3.45842871E+01 -2.18299811E+00  7.72987562E+00
  18   18   18     Br   35  --   2.34655711E+02  3.59140606E+01  3.25279374E+00  7.68558275E+00
  19   19   19     Br   35  --   2.27677865E+02  3.72806581E+01 -2.31373538E+00  7.72959424E+00
  20   20   20     Br   35  --   2.40470633E+02  3.44060903E+01  5.36073658E-01  7.84214889E+00
------------------------------------------------------------------------------------------------
  Sum                            3.26535639E+03  5.35329341E+02 -8.39328607E-12  1.68000002E+02
```

critic2 took 3.9 s, reading the grids included, with 16 threads (AMD EPYC).

Then they were found with those settings in the hybrid HSE06, with no U.

```
       N       E                     dE             d eps       ncg     rms          rms(c)
DAV:   1    -0.128433071622E+03   -0.12843E+03   -0.47389E+00  1240   0.157E+01    0.276E+00
DAV:   2    -0.128467371120E+03   -0.34299E-01   -0.22462E-01  1456   0.466E+00    0.209E+00
DAV:   3    -0.128458080619E+03    0.92905E-02   -0.17847E-02  1416   0.142E+00    0.152E+00
DAV:   4    -0.128452220194E+03    0.58604E-02   -0.49483E-03  1120   0.625E-01    0.109E+00
DAV:   5    -0.128449485930E+03    0.27343E-02   -0.28844E-03  1056   0.490E-01    0.780E-01
DAV:   6    -0.128448258087E+03    0.12278E-02   -0.22514E-03   840   0.384E-01    0.555E-01
DAV:   7    -0.128447667724E+03    0.59036E-03   -0.76336E-04   632   0.322E-01    0.408E-01
DAV:   8    -0.128447378589E+03    0.28913E-03   -0.85533E-04   648   0.353E-01    0.300E-01
DAV:   9    -0.128447269120E+03    0.10947E-03   -0.78610E-04   648   0.330E-01    0.205E-01
DAV:  10    -0.128447217700E+03    0.51421E-04   -0.34003E-04   536   0.313E-01    0.151E-01
DAV:  11    -0.128447203258E+03    0.14442E-04   -0.35472E-04   552   0.270E-01    0.108E-01
DAV:  12    -0.128447205004E+03   -0.17467E-05   -0.25982E-04   512   0.283E-01    0.787E-02
DAV:  13    -0.128447216816E+03   -0.11812E-04   -0.25061E-04   528   0.232E-01    0.575E-02
DAV:  14    -0.128447231294E+03   -0.14478E-04   -0.19006E-04   536   0.239E-01
   1 F= -.12844723E+03 E0= -.12844723E+03  d E =-.249281E-57  mag=    16.0000
```

```
* Integrated atomic properties
# Integrable properties 1 to 4
# Id   cp   ncp   Name  Z   mult     Volume            Pop             Lap          electrons
  1    1    1      Li   3   --   2.67497243E+01  2.09888711E+00 -1.43158387E-01  2.09958849E+00
  2    2    2      Li   3   --   2.62535771E+01  2.10021133E+00 -3.23886705E-01  2.10125741E+00
  3    3    3      Li   3   --   2.57331594E+01  2.10317556E+00  1.15664138E+00  2.10378097E+00
  4    4    4      Li   3   --   2.62787706E+01  2.10165559E+00  5.88006288E-03  2.10137460E+00
  5    5    5      Cr   24  --   8.79787246E+01  2.19216713E+01  2.59267777E+00  1.29297661E+01
  6    6    6      Cr   24  --   8.49202999E+01  2.20247468E+01  1.83635802E-01  1.27332481E+01
  7    7    7      Cr   24  --   8.50037052E+01  2.22420301E+01  5.95456245E-01  1.27335942E+01
  8    8    8      Cr   24  --   8.79737414E+01  2.28279538E+01  5.55101624E-01  1.29299611E+01
  9    9    9      As   33  --   2.20262874E+02  3.21665514E+01 -1.50974794E+00  1.54069991E+01
  10   10   10     As   33  --   2.20442356E+02  3.18304150E+01 -1.55419760E+00  1.54078056E+01
  11   11   11     Br   35  --   2.34084087E+02  3.45938107E+01  2.45912390E+00  7.67633959E+00
  12   12   12     Br   35  --   2.39842008E+02  4.91042231E+01  5.15796140E+00  7.83535742E+00
  13   13   13     Br   35  --   2.34724456E+02  3.51468077E+01 -7.44469752E+00  7.84804587E+00
  14   14   14     Br   35  --   2.50744109E+02  3.46376640E+01  5.07344663E-01  7.64493900E+00
  15   15   15     Br   35  --   2.34733515E+02  3.48718968E+01  1.57726235E-01  7.84864729E+00
  16   16   16     Br   35  --   2.50924142E+02  4.34033726E+01 -1.38570346E+00  7.64234328E+00
  17   17   17     Br   35  --   2.27209289E+02  3.45767779E+01 -2.10804687E+00  7.72241480E+00
  18   18   18     Br   35  --   2.34192793E+02  3.59057993E+01  2.92932123E+00  7.67711488E+00
  19   19   19     Br   35  --   2.27224227E+02  3.72731908E+01 -2.25401365E+00  7.72216747E+00
  20   20   20     Br   35  --   2.40080836E+02  3.43996489E+01  4.22581804E-01  7.83525642E+00
------------------------------------------------------------------------------------------------
  Sum                            3.26535639E+03  5.35330490E+02 -4.63640237E-12  1.68000002E+02
```

The error bar is the root of the sum of the squares of the two changes in each element's mean. It covers the settings and the choice between these two functionals, and not the choice of how to divide space.

| Element | First run (e) | Lighter settings (e) | HSE06 (e) | ± |
| --- | --- | --- | --- | --- |
| Li | +0.906 | +0.906 | +0.898 | 0.007 |
| Cr | +1.200 | +1.202 | +1.168 | 0.034 |
| As | -0.450 | -0.451 | -0.407 | 0.043 |
| Br | -0.753 | -0.753 | -0.745 | 0.008 |

Hirshfeld's rule divides space otherwise. It shares the density at each point among the atoms in proportion to their free, neutral densities, and usually gives smaller charges. Here it was applied to the smooth valence density of the first run.

```
* Integrated atomic properties
# Integrable properties 1 to 4
# Id   cp   ncp   Name  Z   mult     Volume            Pop             Lap          electrons
  1    1    1      Li   3   --   9.90483603E+01  2.92301762E+00  1.73807872E+00  2.89539056E+00
  2    2    2      Li   3   --   9.89326588E+01  2.92155119E+00  1.74383134E+00  2.89355129E+00
  3    3    3      Li   3   --   8.84867541E+01  2.93355032E+00  1.71599639E+00  2.90535545E+00
  4    4    4      Li   3   --   9.89547616E+01  2.92162943E+00  1.72409793E+00  2.89346420E+00
  5    5    5      Cr   24  --   1.47007726E+02  2.29385570E+01  9.02002449E-01  1.37646148E+01
  6    6    6      Cr   24  --   1.47608146E+02  2.34265844E+01  1.40829217E+00  1.36689639E+01
  7    7    7      Cr   24  --   1.47845160E+02  2.37230532E+01  1.39891127E+00  1.36696498E+01
  8    8    8      Cr   24  --   1.46990049E+02  2.49423350E+01  8.62648584E-01  1.37645615E+01
  9    9    9      As   33  --   2.00901557E+02  3.20492524E+01 -6.50130379E-02  1.50798666E+01
  10   10   10     As   33  --   2.00985218E+02  3.18423911E+01 -6.25308991E-02  1.50802220E+01
  11   11   11     Br   35  --   1.92017970E+02  3.75712472E+01 -9.98841917E-01  7.11607631E+00
  12   12   12     Br   35  --   1.82097624E+02  4.22186743E+01 -1.39980062E+00  7.15148055E+00
  13   13   13     Br   35  --   1.80600415E+02  3.49014603E+01 -1.33803395E+00  7.17537202E+00
  14   14   14     Br   35  --   2.07400308E+02  3.39533077E+01 -8.63875720E-01  7.12849539E+00
  15   15   15     Br   35  --   1.80466969E+02  3.53403001E+01 -1.34149134E+00  7.17554392E+00
  16   16   16     Br   35  --   2.07639838E+02  3.45542606E+01 -8.54878549E-01  7.13024541E+00
  17   17   17     Br   35  --   1.82054260E+02  3.57736844E+01 -1.11334031E+00  7.11936747E+00
  18   18   18     Br   35  --   1.92065291E+02  3.38245766E+01 -9.80959408E-01  7.11687446E+00
  19   19   19     Br   35  --   1.82004874E+02  3.72017810E+01 -1.12659985E+00  7.11935834E+00
  20   20   20     Br   35  --   1.82248455E+02  3.41861490E+01 -1.34849326E+00  7.15154583E+00
------------------------------------------------------------------------------------------------
  Sum                            3.26535639E+03  5.30147363E+02 -4.61675143E-11  1.68000000E+02
```

critic2 took 17.7 s, reading the grids included, with 16 threads (AMD EPYC).

| Element | Valence | Mean N | Hirshfeld charge (e) | Bader charge (e) |
| --- | --- | --- | --- | --- |
| Li | 3 | 2.897 | +0.103 | +0.906 |
| Cr | 14 | 13.717 | +0.283 | +1.200 |
| As | 15 | 15.080 | -0.080 | -0.450 |
| Br | 7 | 7.138 | -0.138 | -0.753 |

The nominal charges are oxidation states that were assumed with the composition, and not calculated, so they need not be this structure's. Against them the mean Bader charges are Li +0.91 for +1 (91%), Cr +1.20 for +3 (40%), As -0.45 for -3 (15%) and Br -0.75 for -1 (75%).

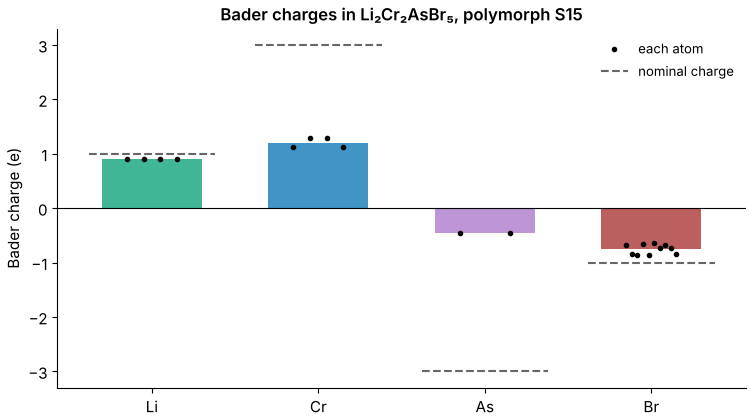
The Bader charge of each atom (dots) and each element's mean (bars), with the assumed nominal charges (dashed).

Neighbours are pairs with no third atom in the sphere that they span, and within 1.2 times either atom's nearest distance, with each distance scaled by the two covalent radii. A contact with under a fifth of the density of the densest one between the same elements is left out, as is one whose line dips twice. Along each pair's straight line the density of all electrons was interpolated, and its least value found. That lies close to the bond critical point of an unbent bond. It is low where closed shells touch, and higher where electrons are shared. Its place divides the distance into two radii.

| Pair | Distance (Å) | In the cell | Least density (e/Å³) | First radius (Å) | Second radius (Å) |
| --- | --- | --- | --- | --- | --- |
| As1–As2 | 2.682 | 2 | 0.376 | 1.34 | 1.34 |
| Cr1–As2 | 2.494 | 1 | 0.401 | 1.15 | 1.35 |
| Cr4–As1 | 2.494 | 1 | 0.401 | 1.15 | 1.35 |
| Cr4–As2 | 2.657 | 2 | 0.313 | 1.20 | 1.46 |
| Cr1–As1 | 2.658 | 2 | 0.313 | 1.20 | 1.46 |
| Cr3–Br6 | 2.531 | 2 | 0.339 | 1.09 | 1.44 |
| Cr2–Br4 | 2.533 | 2 | 0.337 | 1.09 | 1.44 |
| Cr2–Br1 | 2.570 | 2 | 0.308 | 1.11 | 1.46 |
| Cr3–Br8 | 2.571 | 2 | 0.306 | 1.11 | 1.47 |
| Cr1–Br9 | 2.595 | 2 | 0.295 | 1.12 | 1.48 |
| Cr4–Br7 | 2.595 | 2 | 0.295 | 1.12 | 1.48 |
| Cr1–Br2 | 2.656 | 1 | 0.266 | 1.17 | 1.49 |
| Cr4–Br10 | 2.656 | 1 | 0.266 | 1.17 | 1.49 |
| Cr2–Br3 | 2.827 | 1 | 0.206 | 1.27 | 1.55 |
| Cr3–Br5 | 2.829 | 1 | 0.205 | 1.27 | 1.56 |
| Li4–Br5 | 2.607 | 2 | 0.088 | 0.83 | 1.77 |
| Li2–Br3 | 2.608 | 2 | 0.088 | 0.83 | 1.77 |
| Li1–Br5 | 2.621 | 2 | 0.085 | 0.84 | 1.78 |
| Li1–Br3 | 2.624 | 2 | 0.084 | 0.84 | 1.78 |
| Li2–Br2 | 2.652 | 2 | 0.080 | 0.85 | 1.80 |
| Li4–Br10 | 2.654 | 2 | 0.079 | 0.85 | 1.80 |
| Li3–Br7 | 2.679 | 1 | 0.079 | 0.86 | 1.82 |
| Li3–Br9 | 2.689 | 1 | 0.077 | 0.86 | 1.83 |
| Li3–Br2 | 2.703 | 2 | 0.073 | 0.86 | 1.84 |
| Li3–Br10 | 2.704 | 2 | 0.073 | 0.87 | 1.84 |
| Li4–Br9 | 2.820 | 1 | 0.053 | 0.90 | 1.92 |
| Li2–Br7 | 2.824 | 1 | 0.053 | 0.90 | 1.92 |
| Li2–Br1 | 2.853 | 1 | 0.050 | 0.91 | 1.94 |
| Li4–Br8 | 2.854 | 1 | 0.050 | 0.91 | 1.94 |
| Li1–Br4 | 2.902 | 1 | 0.047 | 0.93 | 1.97 |
| Li1–Br6 | 2.958 | 1 | 0.042 | 0.95 | 2.01 |

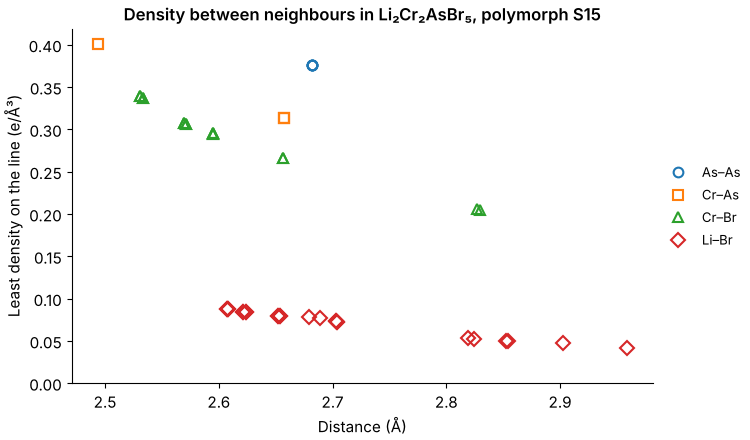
The least electron density on the straight line between each pair of neighbours, against their distance.

This is the density in e/Å³ along the densest contact of each pair of elements, against the share of the way from the first atom to the second.

| Share | As–As, 2.68 Å | Cr–As, 2.49 Å | Cr–Br, 2.53 Å | Li–Br, 2.61 Å |
| --- | --- | --- | --- | --- |
| 0.15 | 17.2 | 14 | 12.2 | 1.54 |
| 0.20 | 4.26 | 7.23 | 6.1 | 0.466 |
| 0.25 | 1.46 | 3.17 | 2.54 | 0.165 |
| 0.30 | 0.791 | 1.41 | 1.06 | 0.0931 |
| 0.35 | 0.561 | 0.716 | 0.515 | 0.0925 |
| 0.40 | 0.454 | 0.468 | 0.355 | 0.121 |
| 0.45 | 0.394 | 0.403 | 0.347 | 0.173 |
| 0.50 | 0.376 | 0.416 | 0.412 | 0.255 |
| 0.55 | 0.394 | 0.477 | 0.532 | 0.381 |
| 0.60 | 0.454 | 0.582 | 0.721 | 0.572 |
| 0.65 | 0.561 | 0.744 | 0.989 | 0.848 |
| 0.70 | 0.791 | 1.08 | 1.36 | 1.24 |
| 0.75 | 1.46 | 2.1 | 2.07 | 1.91 |
| 0.80 | 4.26 | 6.21 | 4.84 | 4.24 |
| 0.85 | 17.2 | 23.3 | 19.8 | 17.2 |

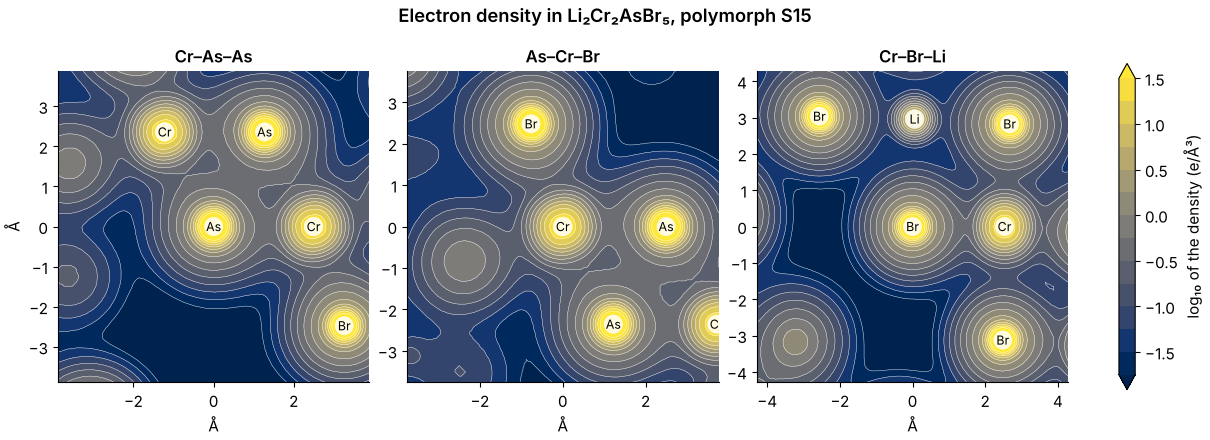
The density of all electrons in planes through Cr–As–As, As–Cr–Br and Cr–Br–Li, with contours a quarter of a decade apart. Atoms within 0.35 Å of a plane are labelled.

The electron localisation function, ELF, is near 1 where electrons pair, 0.5 in a uniform gas, and near 0 between closed shells. It was found from the smooth valence orbitals, as the mean of the two spins', on a grid of 24×64×80 points, so it is only qualitative near a nucleus, and means nothing inside the cores. These are its values along the same lines.

| Share | As–As | Cr–As | Cr–Br | Li–Br |
| --- | --- | --- | --- | --- |
| 0.25 | 0.53 | 0.64 | 0.56 | 0.07 |
| 0.30 | 0.59 | 0.41 | 0.29 | 0.01 |
| 0.35 | 0.59 | 0.19 | 0.10 | 0.05 |
| 0.40 | 0.58 | 0.16 | 0.10 | 0.32 |
| 0.45 | 0.60 | 0.30 | 0.27 | 0.67 |
| 0.50 | 0.61 | 0.52 | 0.59 | 0.80 |
| 0.55 | 0.60 | 0.65 | 0.80 | 0.85 |
| 0.60 | 0.58 | 0.71 | 0.86 | 0.87 |
| 0.65 | 0.59 | 0.73 | 0.88 | 0.89 |
| 0.70 | 0.59 | 0.71 | 0.87 | 0.88 |
| 0.75 | 0.53 | 0.64 | 0.84 | 0.86 |

| Pair | Mean ELF where the density is least |
| --- | --- |
| As–As | 0.61 |
| Cr–As | 0.34 |
| Cr–Br | 0.17 |
| Li–Br | 0.02 |

Its maxima above 0.6 that lie over 0.45 Å from every nucleus mark bonding pairs, lone pairs, or the closed outer shell of an anion or a cation. One this close to a heavy atom can lie inside its core. In a void with almost no density the function is unreliable. Those over 0.5 Å beyond the nearest atom's covalent radius aren't listed. This is the highest beside each site.

| Nearest site | ELF | Fractional position | Distance (Å) | Next nearest | Its distance (Å) |
| --- | --- | --- | --- | --- | --- |
| Br4 | 0.91 | 0.083 0.203 0.212 | 0.84 | Cr2 | 2.94 |
| Br6 | 0.91 | 0.792 0.562 0.850 | 0.84 | Cr3 | 3.07 |
| Br7 | 0.91 | 0.833 0.703 0.725 | 0.80 | Li2 | 2.84 |
| Br9 | 0.91 | 0.000 0.031 0.338 | 0.84 | Li4 | 2.74 |
| Br1 | 0.90 | 0.083 0.203 0.850 | 0.85 | Li2 | 2.22 |
| Br8 | 0.90 | 0.708 0.422 0.175 | 0.84 | Cr2 | 2.63 |
| Br10 | 0.89 | 0.167 0.703 0.375 | 0.84 | Li4 | 1.88 |
| Br2 | 0.89 | 0.708 0.031 0.688 | 0.83 | Li2 | 1.87 |
| Br3 | 0.89 | 0.625 0.922 0.862 | 0.85 | Li2 | 1.81 |
| Br5 | 0.89 | 0.583 0.859 0.138 | 0.82 | Li1 | 1.88 |
| As1 | 0.86 | 0.208 0.422 0.700 | 1.27 | Cr4 | 2.74 |
| As2 | 0.86 | 0.667 0.328 0.362 | 1.32 | Cr1 | 2.86 |
| Cr2 | 0.78 | 0.583 0.172 0.062 | 0.52 | Br4 | 2.20 |
| Cr3 | 0.78 | 0.417 0.547 0.038 | 0.53 | Br6 | 2.20 |
| Cr1 | 0.77 | 0.625 0.219 0.538 | 0.48 | As2 | 2.24 |
| Cr4 | 0.77 | 0.417 0.562 0.562 | 0.51 | Br7 | 2.26 |

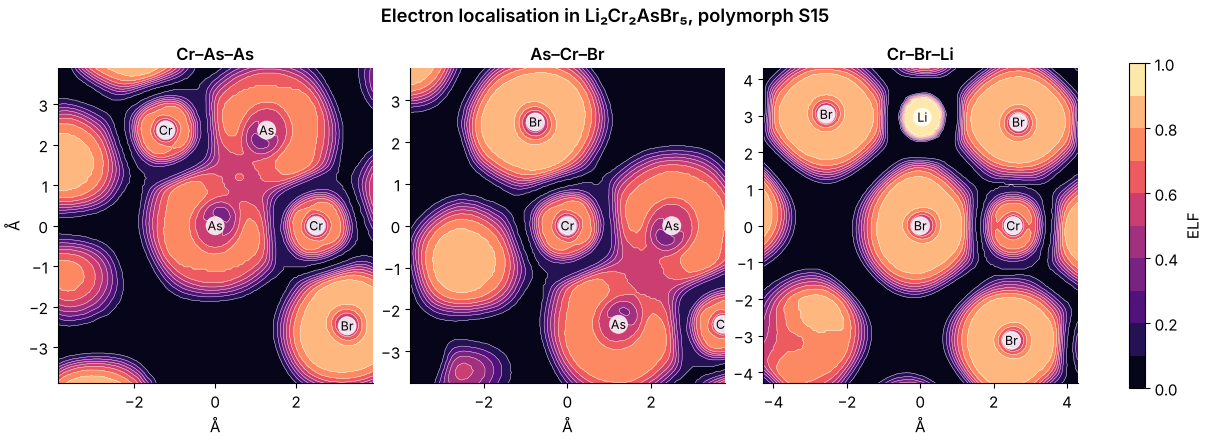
The electron localisation function of the valence electrons in planes through Cr–As–As, As–Cr–Br and Cr–Br–Li. Atoms within 0.35 Å of a plane are labelled, and values inside their cores mean nothing. Any specks or ragged edges where the density is low are numerical noise.

VASP averages an electron's electrostatic energy in the smooth density over a small sphere round each nucleus. Between atoms of one element, a lower energy tends to bind the core electrons more tightly. It isn't a core level, which also feels exchange and correlation, and the true shape of the atom's own shells inside its sphere. So calculated core levels can split by more or less. These are VASP's values in eV, with the atoms in order of atomic number.

```
 average (electrostatic) potential at core
       1 -44.1210       2 -44.1874       3 -44.0353       4 -44.1897       5 -99.9653
       6-100.4955       7-100.4792       8 -99.9646       9 -39.0172      10 -39.0171
      11 -68.8064      12 -68.2834      13 -68.1706      14 -68.4885      15 -68.1738
      16 -68.4545      17 -68.3490      18 -68.8015      19 -68.3487      20 -68.2805
```

| Site | Energy at the core (eV) | Below the element's mean (eV) | Madelung potential of the Bader charges (V) | Of the nominal charges (V) |
| --- | --- | --- | --- | --- |
| Li1 | -44.121 | -0.01 | -7.70 | -1.91 |
| Li2 | -44.187 | +0.05 | -7.98 | -6.37 |
| Li3 | -44.035 | -0.10 | -7.09 | -8.60 |
| Li4 | -44.190 | +0.06 | -7.99 | -6.38 |
| Cr1 | -99.965 | -0.26 | -9.50 | -36.58 |
| Cr2 | -100.496 | +0.27 | -8.95 | -11.39 |
| Cr3 | -100.479 | +0.25 | -8.99 | -11.45 |
| Cr4 | -99.965 | -0.26 | -9.50 | -36.59 |
| As1 | -39.017 | 0.00 | +3.96 | +6.96 |
| As2 | -39.017 | 0.00 | +3.97 | +6.97 |
| Br1 | -68.806 | +0.39 | +7.57 | +19.55 |
| Br2 | -68.283 | -0.13 | +8.23 | +8.84 |
| Br3 | -68.171 | -0.25 | +8.44 | +15.89 |
| Br4 | -68.489 | +0.07 | +6.05 | +15.57 |
| Br5 | -68.174 | -0.24 | +8.45 | +15.88 |
| Br6 | -68.454 | +0.04 | +5.95 | +15.49 |
| Br7 | -68.349 | -0.07 | +6.33 | +7.50 |
| Br8 | -68.802 | +0.39 | +7.55 | +19.56 |
| Br9 | -68.349 | -0.07 | +6.33 | +7.52 |
| Br10 | -68.281 | -0.14 | +8.22 | +8.83 |

The Madelung potentials are Ewald sums over point charges at the other nuclei. A higher one binds electrons more tightly, but it leaves out the atom's own charge and the shapes of its neighbours, so it need not follow small shifts. Their energy, E = ½ Σ qV, is -3.29 eV per atom with the Bader charges and -12.19 with the nominal ones.

## Thermal expansion and heat capacity of polymorph S15

The phonons here are calculated in the learned interatomic potential that was used for the structure search.

A harmonic crystal doesn't expand. A real one does because its frequencies change with strain, so that straining it can lower the phonons' free energy at the cost of some elastic energy. Two routes are taken. The first expands to first order about the static structure, which gives every direction. The second finds the least of the free energy over several volumes, which also gives the bulk modulus against temperature, but it keeps the static shape of the cell at each volume. Neither includes the change of frequency that the phonons' own amplitudes bring.

### Polymorph S15

The structure (Cm, 20 atoms) was taken from DFT and relaxed again in the learned potential, since phonons need a structure at rest in the forces that are used. Its volume went from 24.194 to 23.994 Å³ per atom, a change of −0.8%, and the furthest that an atom moved within the cell was 0.053 Å. The conventional cell is then a = 20.905, b = 3.644 and c = 13.050 Å, with α = 90.0°, β = 105.1° and γ = 90.0°.

The force constants come from moving each of the 20 atoms of the primitive cell by ±0.02 Å along three axes, in a supercell of 1580 atoms whose shortest repeat is 36.2 Å. On a mesh of 20×8×6 wave vectors, which avoids Γ, the frequencies reach 10.95 THz and average 4.49 THz. The lowest is 0.17 THz, so none is imaginary.

The mesh's modes are spread as follows, per atom of the crystal. Each mode is divided among the elements by their shares of its kinetic energy.

| Frequency (THz) | All | Li | Cr | As | Br |
| --- | --- | --- | --- | --- | --- |
| 0.00 to 0.36 | 0.0019 | 0.0000 | 0.0003 | 0.0002 | 0.0013 |
| 0.36 to 0.73 | 0.0176 | 0.0004 | 0.0032 | 0.0022 | 0.0118 |
| 0.73 to 1.09 | 0.0568 | 0.0007 | 0.0112 | 0.0085 | 0.0363 |
| 1.09 to 1.46 | 0.0849 | 0.0010 | 0.0169 | 0.0103 | 0.0567 |
| 1.46 to 1.82 | 0.1415 | 0.0077 | 0.0206 | 0.0107 | 0.1025 |
| 1.82 to 2.19 | 0.2419 | 0.0199 | 0.0231 | 0.0144 | 0.1844 |
| 2.19 to 2.55 | 0.2435 | 0.0105 | 0.0315 | 0.0191 | 0.1825 |
| 2.55 to 2.92 | 0.1785 | 0.0115 | 0.0205 | 0.0167 | 0.1299 |
| 2.92 to 3.28 | 0.1927 | 0.0161 | 0.0200 | 0.0204 | 0.1363 |
| 3.28 to 3.65 | 0.2761 | 0.0277 | 0.0482 | 0.0310 | 0.1692 |
| 3.65 to 4.01 | 0.1699 | 0.0149 | 0.0286 | 0.0077 | 0.1187 |
| 4.01 to 4.38 | 0.1595 | 0.0214 | 0.0135 | 0.0226 | 0.1020 |
| 4.38 to 4.74 | 0.1477 | 0.0210 | 0.0104 | 0.0368 | 0.0796 |
| 4.74 to 5.11 | 0.0958 | 0.0073 | 0.0033 | 0.0149 | 0.0703 |
| 5.11 to 5.47 | 0.0680 | 0.0070 | 0.0222 | 0.0220 | 0.0169 |
| 5.47 to 5.84 | 0.0533 | 0.0076 | 0.0197 | 0.0134 | 0.0126 |
| 5.84 to 6.20 | 0.0405 | 0.0087 | 0.0186 | 0.0074 | 0.0059 |
| 6.20 to 6.57 | 0.0810 | 0.0133 | 0.0422 | 0.0134 | 0.0122 |
| 6.57 to 6.93 | 0.0752 | 0.0476 | 0.0189 | 0.0024 | 0.0062 |
| 6.93 to 7.30 | 0.0534 | 0.0195 | 0.0240 | 0.0005 | 0.0094 |
| 7.30 to 7.66 | 0.1284 | 0.0705 | 0.0408 | 0.0007 | 0.0164 |
| 7.66 to 8.03 | 0.1605 | 0.0579 | 0.0704 | 0.0165 | 0.0157 |
| 8.03 to 8.39 | 0.1060 | 0.0225 | 0.0638 | 0.0050 | 0.0147 |
| 8.39 to 8.76 | 0.0647 | 0.0400 | 0.0180 | 0.0024 | 0.0043 |
| 8.76 to 9.12 | 0.0404 | 0.0321 | 0.0058 | 0.0008 | 0.0017 |
| 9.12 to 9.49 | 0.0402 | 0.0373 | 0.0018 | 0.0001 | 0.0010 |
| 9.49 to 9.85 | 0.0250 | 0.0233 | 0.0010 | 0.0000 | 0.0007 |
| 9.85 to 10.22 | 0.0206 | 0.0196 | 0.0006 | 0.0000 | 0.0004 |
| 10.22 to 10.58 | 0.0258 | 0.0250 | 0.0006 | 0.0000 | 0.0003 |
| 10.58 to 10.95 | 0.0083 | 0.0081 | 0.0002 | 0.0000 | 0.0001 |

#### Heat capacity and entropy

With x = hν/kT, a mode adds k·x²eˣ/(eˣ − 1)² to the heat capacity, k[x/(eˣ − 1) − ln(1 − e⁻ˣ)] to the entropy, and hν/2 + kT ln(1 − e⁻ˣ) to the free energy. These are averaged over the mesh, and given per atom. The mean square frequency is 26.16 THz², which corresponds to a Debye temperature of (h/k)·√(5⟨ν²⟩/3) = 317 K.

| T (K) | Free energy (meV) | Energy (meV) | Entropy (k) | Cv (k) | Cv (J/(g K)) |
| --- | --- | --- | --- | --- | --- |
| 0 | 27.86 | 27.86 | 0.0000 | 0.0000 | 0.0000 |
| 30 | 27.68 | 28.30 | 0.2429 | 0.5442 | 0.0764 |
| 40 | 27.38 | 28.91 | 0.4428 | 0.8568 | 0.1203 |
| 50 | 26.91 | 29.77 | 0.6648 | 1.1377 | 0.1597 |
| 75 | 24.86 | 32.85 | 1.2364 | 1.6839 | 0.2364 |
| 100 | 21.61 | 36.90 | 1.7750 | 2.0538 | 0.2883 |
| 125 | 17.25 | 41.61 | 2.2618 | 2.3023 | 0.3232 |
| 150 | 11.90 | 46.76 | 2.6975 | 2.4713 | 0.3469 |
| 200 | −1.38 | 57.89 | 3.4392 | 2.6727 | 0.3752 |
| 250 | −17.55 | 69.66 | 4.0483 | 2.7802 | 0.3903 |
| 300 | −36.13 | 81.79 | 4.5612 | 2.8432 | 0.3991 |
| 350 | −56.75 | 94.13 | 5.0027 | 2.8828 | 0.4047 |
| 400 | −79.16 | 106.61 | 5.3895 | 2.9093 | 0.4084 |
| 450 | −103.14 | 119.19 | 5.7333 | 2.9278 | 0.4110 |
| 500 | −128.52 | 131.84 | 6.0425 | 2.9412 | 0.4129 |
| 600 | −182.97 | 157.26 | 6.5804 | 2.9589 | 0.4153 |
| 700 | −241.70 | 182.81 | 7.0374 | 2.9696 | 0.4169 |
| 800 | −304.09 | 208.43 | 7.4345 | 2.9767 | 0.4178 |
| 900 | −369.69 | 234.11 | 7.7854 | 2.9815 | 0.4185 |
| 1000 | −438.16 | 259.82 | 8.0997 | 2.9850 | 0.4190 |

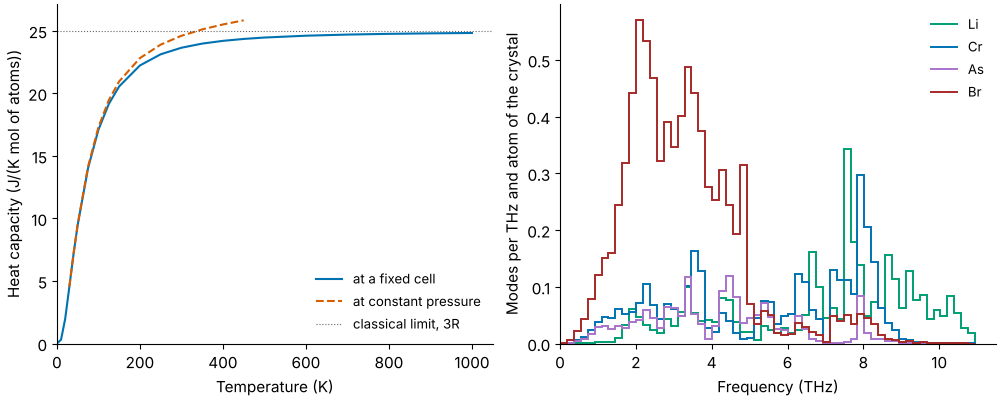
The lattice's heat capacity in S15 (left), and the density of the phonons from which it comes, divided among the elements by their shares of each mode's kinetic energy (right). The curve at constant pressure ends before the strain from warming passes 1.7% in the mean or 3% in one direction.

#### Stiffness

The cell was strained by ±0.6% in each of the six Voigt directions, with shears as engineering strains, and its atoms were relaxed each time. x, y and z are the Cartesian axes in which the conventional cell's unit vectors are a = (−1.000, 0.000, 0.000), b = (0.000, 1.000, 0.000), c = (0.260, 0.000, −0.966). Stresses are in GPa, and positive in tension.

| Strain | xx | yy | zz | yz | xz | xy | Energy (meV/atom) | Largest shift (Å) |
| --- | --- | --- | --- | --- | --- | --- | --- | --- |
| +xx | 0.270 | 0.084 | 0.078 | 0.000 | −0.003 | 0.000 | 0.122 | 0.009 |
| −xx | −0.284 | −0.088 | −0.082 | 0.000 | 0.001 | 0.000 | 0.127 | 0.009 |
| +yy | 0.084 | 0.468 | 0.050 | 0.000 | 0.001 | 0.000 | 0.212 | 0.007 |
| −yy | −0.087 | −0.485 | −0.051 | 0.000 | 0.000 | 0.000 | 0.217 | 0.007 |
| +zz | 0.077 | 0.049 | 0.169 | 0.000 | −0.028 | 0.000 | 0.077 | 0.019 |
| −zz | −0.083 | −0.052 | −0.178 | 0.000 | 0.030 | 0.000 | 0.079 | 0.019 |
| +yz | −0.001 | 0.000 | −0.001 | 0.054 | 0.000 | 0.006 | 0.024 | 0.014 |
| −yz | −0.001 | 0.000 | −0.001 | −0.054 | 0.000 | −0.006 | 0.024 | 0.014 |
| +xz | −0.003 | 0.000 | −0.030 | 0.000 | 0.049 | 0.000 | 0.022 | 0.012 |
| −xz | 0.002 | −0.001 | 0.028 | 0.000 | −0.049 | 0.000 | 0.022 | 0.012 |
| +xy | −0.002 | −0.001 | 0.000 | 0.006 | 0.000 | 0.096 | 0.043 | 0.008 |
| −xy | −0.002 | −0.001 | 0.000 | −0.006 | 0.000 | −0.096 | 0.043 | 0.008 |

Each column of the stiffness is the difference between two such stresses over 0.012. So C₁₁ = (0.270 − (−0.284))/0.012 = 46.2 GPa. Making the matrix symmetric and giving it the relaxed structure's symmetry changes no entry by more than 0.1 GPa.

| C (GPa) | xx | yy | zz | yz | xz | xy |
| --- | --- | --- | --- | --- | --- | --- |
| xx | 46.2 | 14.3 | 13.3 | 0.0 | −0.4 | 0.0 |
| yy | 14.3 | 79.5 | 8.4 | 0.0 | 0.1 | 0.0 |
| zz | 13.3 | 8.4 | 28.9 | 0.0 | −4.9 | 0.0 |
| yz | 0.0 | 0.0 | 0.0 | 9.0 | 0.0 | 0.9 |
| xz | −0.4 | 0.1 | −4.9 | 0.0 | 8.2 | 0.0 |
| xy | 0.0 | 0.0 | 0.0 | 0.9 | 0.0 | 16.1 |

Its least eigenvalue is 6.9 GPa, so it resists every strain. Its inverse is the compliance S, and one over the sum of S's upper left nine entries is the static bulk modulus under even pressure, 20.6 GPa.

#### Grüneisen parameters

The force constants were calculated again in each of the twelve strained cells. A mode with eigenvector e and angular frequency ω then has γᵢ = −⟨e|∂D/∂εᵢ|e⟩/(2ω²) = −∂ln ω/∂εᵢ, where D is the dynamical matrix, and its volume parameter is the mean of γ along x, y and z. The optical modes at Γ are these. Each tensor is given the relaxed structure's symmetry, since a supercell can have less. Modes within 0.005 THz share their mean. No separate long-range electric term is added to the phonons, so the splitting of longitudinal from transverse optical modes is missing at Γ and rough near it.

| Mode | THz | Mostly | γ xx | γ yy | γ zz | γ volume |
| --- | --- | --- | --- | --- | --- | --- |
| 4 | 0.80 | Br 56% | 1.81 | 1.26 | 2.60 | 1.89 |
| 5 | 0.82 | Br 65% | 3.20 | 1.22 | 4.56 | 2.99 |
| 6 | 1.10 | Br 48% | 4.37 | 1.21 | 2.21 | 2.59 |
| 7 | 1.21 | Br 76% | 1.03 | 0.51 | 1.68 | 1.07 |
| 8 | 1.25 | Br 76% | 2.27 | −0.06 | 0.44 | 0.88 |
| 9 | 1.53 | Br 59% | 1.66 | 0.33 | 0.74 | 0.91 |
| 10 | 1.66 | Br 87% | 3.43 | 0.61 | 0.30 | 1.44 |
| 11 | 1.73 | Br 70% | 2.35 | 0.60 | 1.33 | 1.43 |
| 12 | 1.81 | Br 72% | 1.51 | 0.20 | 0.42 | 0.71 |
| 13 | 1.83 | Br 65% | 1.29 | 2.78 | 0.43 | 1.50 |
| 14 | 1.97 | Br 94% | 3.03 | 0.95 | 1.24 | 1.74 |
| 15 | 2.02 | Br 92% | 0.65 | 1.28 | 1.63 | 1.19 |
| 16 | 2.06 | Br 81% | 3.54 | 0.94 | 2.65 | 2.37 |
| 17 | 2.23 | Br 87% | 1.29 | 0.97 | 1.98 | 1.41 |
| 18 | 2.24 | Br 89% | 1.29 | 0.97 | 1.98 | 1.41 |
| 19 | 2.37 | Br 64% | 1.29 | 0.59 | 0.78 | 0.89 |
| 20 | 2.48 | Br 76% | 6.55 | −0.78 | −2.24 | 1.18 |
| 21 | 2.53 | Br 97% | 1.29 | 2.24 | 2.23 | 1.92 |
| 22 | 2.87 | Br 61% | 7.51 | −0.78 | −0.91 | 1.94 |
| 23 | 2.90 | Br 59% | 2.20 | 2.50 | 0.80 | 1.83 |
| 24 | 3.10 | Br 96% | 1.39 | 0.53 | 1.03 | 0.98 |
| 25 | 3.18 | Br 87% | 1.76 | 0.44 | 1.13 | 1.11 |
| 26 | 3.37 | Li 42% | 4.29 | −0.86 | −1.69 | 0.58 |
| 27 | 3.38 | Br 96% | 1.88 | 0.55 | 1.41 | 1.28 |
| 28 | 3.50 | Br 40% | 2.04 | 0.51 | 0.66 | 1.07 |
| 29 | 3.56 | Br 100% | −0.31 | 1.86 | −0.06 | 0.50 |
| 30 | 3.57 | Br 100% | −0.54 | 1.76 | −0.02 | 0.40 |
| 31 | 3.60 | Br 59% | 2.63 | −1.20 | −1.66 | −0.08 |
| 32 | 3.74 | Cr 45% | 2.78 | 0.18 | 1.38 | 1.45 |
| 33 | 3.98 | Br 68% | 1.20 | 0.63 | 1.25 | 1.03 |
| 34 | 4.18 | Br 71% | 2.12 | 0.66 | 1.54 | 1.44 |
| 35 | 4.27 | Li 56% | 4.75 | −0.16 | 2.59 | 2.39 |
| 36 | 4.36 | Br 49% | 2.68 | 0.88 | 1.19 | 1.58 |
| 37 | 4.52 | As 71% | −0.99 | 1.93 | −0.21 | 0.24 |
| 38 | 4.72 | Br 74% | 1.19 | 0.43 | 0.97 | 0.86 |
| 39 | 4.96 | Br 92% | 0.63 | 0.67 | 0.49 | 0.60 |
| 40 | 5.05 | Li 45% | 2.56 | 0.42 | 1.62 | 1.53 |
| 41 | 5.45 | Li 96% | 2.44 | 4.32 | 1.26 | 2.68 |
| 42 | 5.55 | Cr 50% | 2.32 | 1.04 | 0.75 | 1.37 |
| 43 | 5.82 | As 65% | −0.52 | 0.25 | 0.00 | −0.09 |
| 44 | 5.97 | Cr 71% | 1.35 | 1.75 | 0.37 | 1.16 |
| 45 | 6.20 | Cr 58% | 1.07 | 1.65 | 0.22 | 0.98 |
| 46 | 6.44 | Cr 50% | 1.74 | 0.98 | 0.27 | 1.00 |
| 47 | 6.86 | Li 90% | 1.44 | 4.13 | 3.06 | 2.88 |
| 48 | 7.28 | Cr 74% | −0.01 | 1.62 | 0.18 | 0.59 |
| 49 | 7.31 | Cr 73% | 0.01 | 1.63 | 0.17 | 0.60 |
| 50 | 7.45 | Li 95% | 1.39 | 3.56 | 3.85 | 2.93 |
| 51 | 7.47 | Li 95% | 1.25 | 2.89 | 2.63 | 2.26 |
| 52 | 7.49 | Li 95% | 1.19 | 2.79 | 2.71 | 2.23 |
| 53 | 7.83 | Li 41% | 1.98 | 0.11 | 0.99 | 1.02 |
| 54 | 8.37 | Cr 72% | 0.02 | 1.28 | 0.19 | 0.50 |
| 55 | 8.41 | Cr 67% | 0.78 | 0.82 | 0.42 | 0.67 |
| 56 | 8.54 | Cr 69% | 0.17 | 1.37 | 0.05 | 0.53 |
| 57 | 8.76 | Li 51% | 1.30 | 0.21 | 0.62 | 0.71 |
| 58 | 9.67 | Li 89% | 0.56 | 1.75 | 1.75 | 1.35 |
| 59 | 9.91 | Li 95% | 0.42 | 1.99 | 1.53 | 1.32 |
| 60 | 10.95 | Li 98% | 0.35 | 1.68 | 1.52 | 1.18 |

Over the whole mesh, with the branches numbered by frequency at each wave vector:

| Branch | Range (THz) | Mean γ | Its standard deviation | Heat capacity at 300 K (k) | Mostly |
| --- | --- | --- | --- | --- | --- |
| 1 | 0.17 to 1.71 | 0.33 | 1.52 | 0.997 | Br 70% |
| 2 | 0.22 to 1.83 | 1.11 | 0.33 | 0.996 | Br 73% |
| 3 | 0.34 to 1.99 | 0.73 | 1.16 | 0.995 | Br 63% |
| 4 | 0.66 to 2.02 | 1.13 | 0.77 | 0.995 | Br 72% |
| 5 | 0.77 to 2.22 | 1.04 | 0.63 | 0.994 | Br 69% |
| 6 | 0.96 to 2.26 | 1.02 | 0.63 | 0.993 | Br 68% |
| 7 | 1.10 to 2.28 | 0.97 | 0.47 | 0.993 | Br 73% |
| 8 | 1.18 to 2.29 | 0.96 | 0.38 | 0.992 | Br 72% |
| 9 | 1.35 to 2.36 | 1.07 | 0.51 | 0.992 | Br 73% |
| 10 | 1.48 to 2.42 | 1.15 | 0.48 | 0.991 | Br 72% |
| 11 | 1.53 to 2.47 | 1.08 | 0.46 | 0.990 | Br 76% |
| 12 | 1.77 to 2.51 | 1.16 | 0.61 | 0.990 | Br 79% |
| 13 | 1.86 to 2.59 | 1.13 | 0.42 | 0.989 | Br 76% |
| 14 | 1.88 to 2.64 | 1.39 | 0.47 | 0.988 | Br 78% |
| 15 | 1.96 to 2.79 | 1.12 | 0.36 | 0.987 | Br 79% |
| 16 | 2.04 to 2.90 | 1.00 | 0.32 | 0.986 | Br 70% |
| 17 | 2.14 to 3.00 | 0.93 | 0.27 | 0.985 | Br 66% |
| 18 | 2.27 to 3.10 | 0.89 | 0.19 | 0.984 | Br 70% |
| 19 | 2.31 to 3.21 | 1.04 | 0.25 | 0.983 | Br 69% |
| 20 | 2.37 to 3.26 | 1.03 | 0.35 | 0.982 | Br 76% |
| 21 | 2.45 to 3.27 | 1.40 | 0.50 | 0.981 | Br 79% |
| 22 | 2.85 to 3.37 | 1.51 | 0.61 | 0.980 | Br 65% |
| 23 | 2.90 to 3.41 | 1.51 | 0.52 | 0.979 | Br 64% |
| 24 | 2.99 to 3.49 | 1.31 | 0.45 | 0.977 | Br 66% |
| 25 | 3.15 to 3.55 | 1.13 | 0.34 | 0.977 | Br 69% |
| 26 | 3.24 to 3.56 | 1.08 | 0.53 | 0.976 | Br 66% |
| 27 | 3.32 to 3.61 | 1.05 | 0.58 | 0.975 | Br 62% |
| 28 | 3.42 to 3.78 | 1.11 | 0.23 | 0.973 | Br 62% |
| 29 | 3.52 to 3.82 | 1.13 | 0.27 | 0.972 | Br 61% |
| 30 | 3.58 to 3.91 | 1.06 | 0.35 | 0.971 | Br 73% |
| 31 | 3.60 to 4.02 | 1.05 | 0.29 | 0.970 | Br 73% |
| 32 | 3.69 to 4.07 | 1.27 | 0.36 | 0.968 | Br 72% |
| 33 | 3.73 to 4.15 | 1.18 | 0.34 | 0.967 | Br 72% |
| 34 | 4.10 to 4.34 | 1.60 | 0.31 | 0.963 | Br 58% |
| 35 | 4.14 to 4.52 | 1.54 | 0.31 | 0.962 | Br 60% |
| 36 | 4.28 to 4.55 | 1.41 | 0.26 | 0.960 | Br 60% |
| 37 | 4.37 to 4.60 | 1.18 | 0.55 | 0.958 | Br 47% |
| 38 | 4.52 to 4.86 | 0.62 | 0.57 | 0.955 | As 41% |
| 39 | 4.67 to 4.97 | 0.61 | 0.20 | 0.953 | Br 88% |
| 40 | 4.75 to 5.24 | 0.75 | 0.24 | 0.951 | Br 83% |
| 41 | 4.97 to 5.52 | 0.92 | 0.77 | 0.943 | As 40% |
| 42 | 5.28 to 5.65 | 0.84 | 0.66 | 0.939 | As 33% |
| 43 | 5.53 to 6.10 | 1.37 | 0.43 | 0.932 | Cr 37% |
| 44 | 5.97 to 6.43 | 1.24 | 0.15 | 0.920 | Cr 58% |
| 45 | 6.19 to 6.69 | 1.62 | 0.64 | 0.915 | Li 41% |
| 46 | 6.27 to 6.81 | 1.30 | 0.48 | 0.913 | Cr 51% |
| 47 | 6.71 to 7.30 | 2.09 | 0.63 | 0.903 | Li 76% |
| 48 | 7.13 to 7.62 | 0.98 | 0.60 | 0.892 | Cr 59% |
| 49 | 7.17 to 7.68 | 1.18 | 0.58 | 0.890 | Cr 49% |
| 50 | 7.46 to 7.75 | 2.06 | 0.46 | 0.885 | Li 79% |
| 51 | 7.48 to 7.84 | 1.85 | 0.64 | 0.883 | Li 69% |
| 52 | 7.52 to 7.96 | 1.43 | 0.56 | 0.878 | Li 42% |
| 53 | 7.83 to 8.08 | 1.08 | 0.29 | 0.875 | Cr 53% |
| 54 | 7.93 to 8.36 | 0.86 | 0.33 | 0.872 | Cr 63% |
| 55 | 7.98 to 8.44 | 0.68 | 0.26 | 0.869 | Cr 68% |
| 56 | 8.20 to 8.68 | 0.91 | 0.35 | 0.862 | Cr 45% |
| 57 | 8.28 to 8.97 | 1.37 | 0.39 | 0.853 | Li 74% |
| 58 | 8.61 to 9.58 | 1.21 | 0.18 | 0.843 | Li 88% |
| 59 | 9.13 to 10.57 | 1.38 | 0.10 | 0.824 | Li 95% |
| 60 | 9.61 to 10.95 | 1.29 | 0.08 | 0.803 | Li 96% |

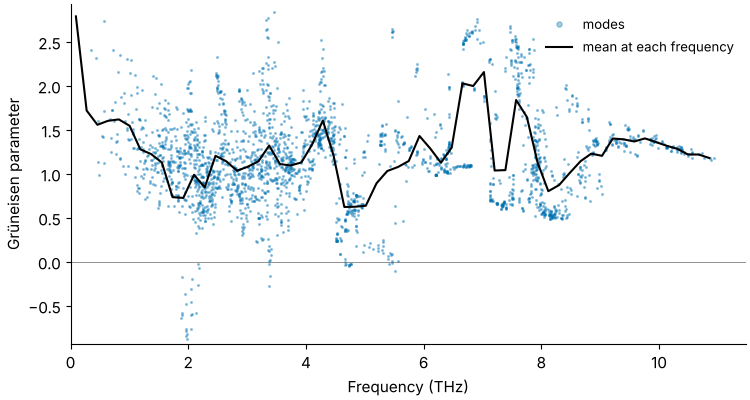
The volume Grüneisen parameters of 2,500 modes of S15 picked at random from the mesh, of which 22 lie outside the plot. A positive one softens as the crystal swells. Modes with a negative one hold 2.0% of the heat capacity at 300 K.

#### Expansion to first order

Warming at a fixed cell builds up a thermal pressure, positive in compression, whose slope with temperature is Σ c·γᵢ/V over the modes, where c is a mode's heat capacity. Letting the cell yield turns that into α = S·Σ c·γ/V. At 300 K, Cv = 2.8432 k per atom and V = 23.994 Å³ per atom, so Cv/V = 1.6360 MPa/K.

| Direction | γ, weighted by heat capacity | Thermal pressure's slope (MPa/K) | α (10⁻⁶/K) |
| --- | --- | --- | --- |
| xx | 1.786 | 2.922 | 55.10 |
| yy | 0.986 | 1.612 | 8.07 |
| zz | 0.687 | 1.124 | 21.17 |
| yz | 0.000 | 0.000 | 0.00 |
| xz | 0.227 | 0.371 | 60.17 |
| xy | 0.000 | 0.000 | 0.00 |

The first three add up to a volume coefficient of 84.3×10⁻⁶/K, and the shears are engineering strains. The tensor's principal values are 3.6, 8.1, 72.7×10⁻⁶/K. Zero-point motion alone swells the static cell by 0.97% in volume. The heat capacity at constant pressure adds T·V·α·C·α, which is 0.1148 k per atom at 300 K.

| T (K) | γ = αBV/Cv | α along a (10⁻⁶/K) | along b | along c | α volume | Volume over the static one (%) | Cp (J/(K mol of atoms)) |
| --- | --- | --- | --- | --- | --- | --- | --- |
| 30 | 0.955 | 19.55 | −1.84 | −4.91 | 14.55 | 0.989 | 4.533 |
| 40 | 0.986 | 27.89 | −2.05 | −6.30 | 23.65 | 1.008 | 7.146 |
| 50 | 1.011 | 34.04 | −1.74 | −6.52 | 32.20 | 1.036 | 9.504 |
| 75 | 1.040 | 43.29 | 0.15 | −4.53 | 49.06 | 1.139 | 14.121 |
| 100 | 1.050 | 47.96 | 2.24 | −1.51 | 60.40 | 1.277 | 17.285 |
| 125 | 1.055 | 50.56 | 3.92 | 1.15 | 67.98 | 1.438 | 19.446 |
| 150 | 1.057 | 52.12 | 5.15 | 3.21 | 73.11 | 1.615 | 20.946 |
| 200 | 1.058 | 53.80 | 6.70 | 5.89 | 79.20 | 1.997 | 22.809 |
| 250 | 1.059 | 54.63 | 7.56 | 7.42 | 82.44 | 2.402 | 23.888 |
| 300 | 1.060 | 55.09 | 8.07 | 8.35 | 84.34 | 2.820 | 24.593 |
| 350 | 1.060 | 55.38 | 8.39 | 8.94 | 85.53 | 3.244 | 25.102 |
| 400 | 1.060 | 55.56 | 8.61 | 9.34 | 86.33 | 3.674 | 25.500 |
| 450 | 1.060 | 55.69 | 8.76 | 9.62 | 86.89 | 4.107 | 25.830 |

Under 30 K the mesh is too coarse for the few modes that count. By 500 K the strain from warming has passed 1.7% in the mean or 3% in one direction, and a theory of first order gives no value.

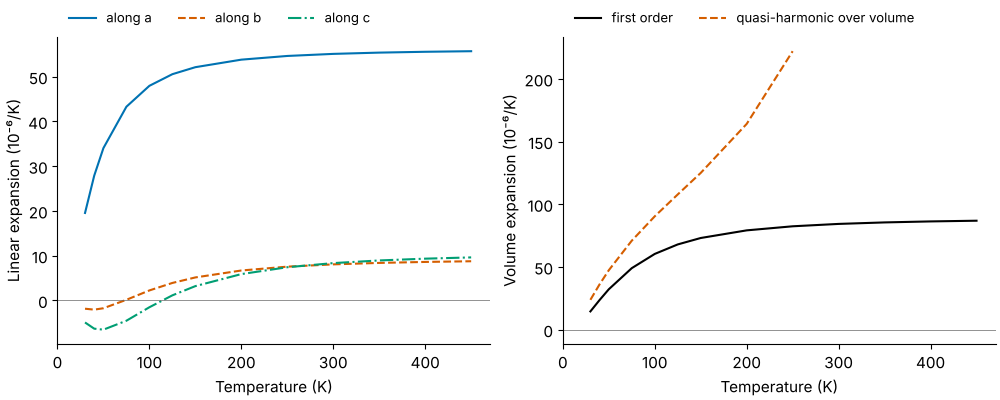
The coefficients of thermal expansion of S15, along the conventional cell's axes to first order (left) and of its volume (right). The first-order curves end before the strain from warming passes 1.7% in the mean or 3% in one direction. The quasi-harmonic curve ends where its least free energy leaves the volumes in the fit, or at 1,000 K.

#### The quasi-harmonic approximation over volume

At each of these volumes the cell's shape and the atoms were relaxed in the static potential, and the phonons were calculated again. Energies are in meV per atom, the static one being measured from the static minimum.

| Change (%) | Volume (Å³/atom) | Static energy | Static pressure (GPa) | Lowest mode (THz) | Mean (THz) | Phonons' free energy at 0 K | 300 K | 600 K | 900 K | In the fit |
| --- | --- | --- | --- | --- | --- | --- | --- | --- | --- | --- |
| −3.5 | 23.154 | 2.08 | 0.829 | 0.39i | 4.662 | 28.92 | −33.30 | −177.39 | −361.24 | no |
| −2.0 | 23.514 | 0.65 | 0.446 | 0.17 | 4.589 | 28.47 | −34.49 | −179.85 | −365.05 | yes |
| −1.0 | 23.754 | 0.16 | 0.214 | 0.17 | 4.539 | 28.16 | −35.29 | −181.36 | −367.30 | yes |
| 0.0 | 23.994 | 0.00 | 0.000 | 0.17 | 4.490 | 27.86 | −36.13 | −182.97 | −369.70 | yes |
| 1.0 | 24.234 | 0.15 | −0.197 | 0.17 | 4.443 | 27.56 | −37.01 | −184.66 | −372.21 | yes |
| 2.0 | 24.474 | 0.58 | −0.380 | 0.16 | 4.395 | 27.27 | −37.95 | −186.49 | −374.94 | yes |
| 3.5 | 24.834 | 1.72 | −0.624 | 0.16 | 4.324 | 26.83 | −39.55 | −189.59 | −379.57 | yes |
| 5.0 | 25.193 | 3.36 | −0.833 | 0.15 | 4.258 | 26.41 | −41.44 | −193.32 | −385.13 | yes |
| 7.0 | 25.673 | 6.21 | −1.063 | 1.39i | 4.151 | 25.85 | −40.92 | −190.10 | −378.43 | no |
| 9.5 | 26.273 | 10.62 | −1.277 | 1.95i | 4.054 | 25.40 | −40.26 | −187.31 | −373.03 | no |

Modes that are imaginary or under 0.1 THz are left out of the sums, and take their entropy with them. So the fit uses the longest run of volumes round the static one in which a real lowest mode keeps a third of its frequency, the share that is left out changes by under 0.05%, the cell relaxed, and the results lie on smooth curves.

The static energy is fitted by a third-order Birch–Murnaghan curve, which gives the calculated pressures within 0.01 GPa, and the phonons' free energy by a parabola, which misses it at 300 K by at most 0.055 meV per atom. Their sum F is least at the equilibrium volume. There B = V·∂²F/∂V², α = (∂s/∂V)/B with s the entropy, and Cp = Cv + T·V·B·α².

| T (K) | Volume (Å³/atom) | B (GPa) | α volume (10⁻⁶/K) | The same to first order | Cp (J/(K mol of atoms)) |
| --- | --- | --- | --- | --- | --- |
| 0 | 24.2332 | 19.4 | 0.0 | 0.0 | 0.000 |
| 50 | 24.2567 | 18.6 | 47.4 | 32.2 | 9.626 |
| 75 | 24.2928 | 17.9 | 71.0 | 49.1 | 14.253 |
| 100 | 24.3419 | 17.0 | 90.4 | 60.4 | 17.436 |
| 125 | 24.4024 | 16.1 | 107.8 | 68.0 | 19.639 |
| 150 | 24.4738 | 15.2 | 125.0 | 73.1 | 21.217 |
| 200 | 24.6501 | 13.1 | 164.1 | 79.2 | 23.402 |
| 250 | 24.8861 | 10.8 | 222.1 | 82.4 | 25.236 |

By 300 K the least free energy has left the volumes in the fit, and no value is given.

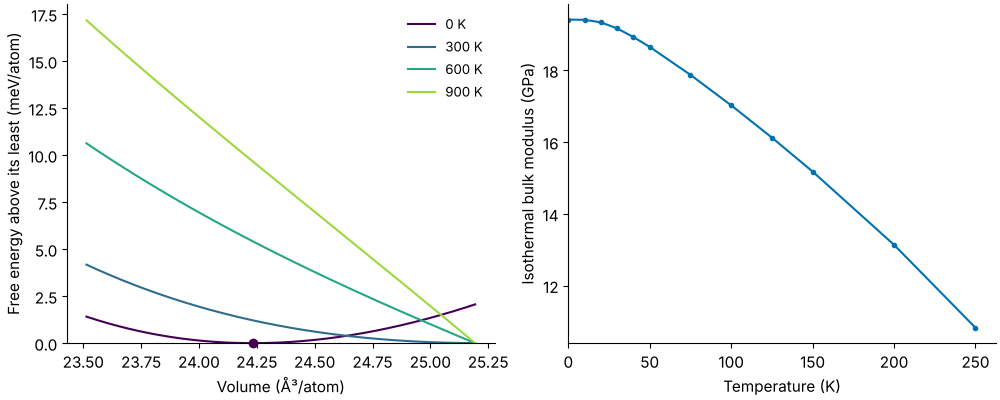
The fitted quasi-harmonic free energy of S15 against volume, each curve measured from its own lowest value, with a dot on each minimum that lies inside the range (left). The bulk modulus is the curvature at the minimum (right).

#### Error bars

The first-order calculation was repeated with a supercell of 700 atoms, a mesh of 14×6×4 and strains of ±1.0%. Its lowest mode is 0.23 THz. At 300 K the two runs give the following.

| Run | α along a (10⁻⁶/K) | along b | along c | α volume | γ = αBV/Cv | Static B (GPa) | Cp (J/(K mol of atoms)) | Entropy (J/(K mol of atoms)) |
| --- | --- | --- | --- | --- | --- | --- | --- | --- |
| Main | 55.09 | 8.07 | 8.35 | 84.34 | 1.06 | 20.55 | 24.59 | 37.92 |
| Repeated | 55.30 | 8.12 | 8.59 | 84.13 | 1.06 | 20.56 | 24.59 | 37.92 |

The route over volume ends at 250 K, so the two theories' difference there is carried to 300 K in proportion to the temperature.

| Value | Source | Arithmetic | Change |
| --- | --- | --- | --- |
| Volume expansion, first order (10⁻⁶/K) | supercell, mesh and strain | 84.13 − 84.34 | −0.21 |
| Volume expansion, first order (10⁻⁶/K) | the two theories | (222.08 − 82.44) × 300/250 | 167.57 |
| Grüneisen parameter, αBV/Cv | supercell, mesh and strain | 1.06 − 1.06 | 0.00 |
| Grüneisen parameter, αBV/Cv | the two theories | 167.57 × 0.0126, which is BV/Cv in 10⁶ K | 2.11 |
| Cp (J/(K mol of atoms)) | supercell, mesh and strain | 24.59 − 24.59 | 0.00 |
| Cp (J/(K mol of atoms)) | the expansion's bar | 2 × 167.57/84.34 × 0.95, which is Cp − Cv | 3.77 |
| Vibrational entropy (J/(K mol of atoms)) | supercell, mesh and strain | 37.92 − 37.92 | 0.00 |
| Static bulk modulus (GPa) | supercell, mesh and strain | 20.56 − 20.55 | 0.01 |

A value's bar is the root of the sum of the squares of its changes, and at least one in the last place that is printed.

### The polymorph's values

| At 300 K | Value | Error bar | The bar covers |
| --- | --- | --- | --- |
| Volume expansion, first order (10⁻⁶/K) | 84.3 | ±167.6 | supercell, mesh and strain; the two theories |
| Grüneisen parameter, αBV/Cv | 1.06 | ±2.11 | supercell, mesh and strain; the two theories |
| Cp (J/(K mol of atoms)) | 24.59 | ±3.77 | supercell, mesh and strain; the expansion's bar |
| Vibrational entropy (J/(K mol of atoms)) | 37.92 | ±0.01 | supercell, mesh and strain |
| Static bulk modulus (GPa) | 20.6 | ±0.1 | supercell, mesh and strain |
| Cp (J/(g K)) | 0.415 | ±0.064 | supercell, mesh and strain; the expansion's bar |
| Debye temperature of the hot limit, from the mean square frequency (K) | 317 | not calculated | nothing |

The linear expansion of S15 at 300 K, to first order and in 10⁻⁶/K, is:

| Run | Along a | Along b | Along c | Least principal value | Middle | Greatest |
| --- | --- | --- | --- | --- | --- | --- |
| Main | 55.1 | 8.1 | 8.3 | 3.6 | 8.1 | 72.7 |
| Repeated with other settings | 55.3 | 8.1 | 8.6 | 4.4 | 8.1 | 71.6 |

As a test, six supercells were drawn from the harmonic phonons' own distribution of displacements, with zero-point motion. This is the rms force that the harmonic constants miss in them, as a share of the whole, at the first of 100, 300 and 600 K where it passes 40%. The test's supercell is smaller than the phonons', and has harmonic constants of its own. A large share need not shift an element's mean frequency much.

| T (K) | All atoms of S15 | Li | Cr | As | Br |
| --- | --- | --- | --- | --- | --- |
| 300 | 63% | 85% | 30% | 30% | 64% |

No bar covers anharmonicity beyond the quasi-harmonic level or the functional's error. Even at 100 K the two routes give 60.4 and 90.4 × 10⁻⁶/K for S15, so their difference may be partly numerical. The potential has no spins, so magnetic order, its heat capacity and its coupling to the lattice are left out. In S15 63% of the rms force at 300 K isn't harmonic, so its values at that temperature and above are rough. No separate long-range electric term is added to the phonons, so the splitting of longitudinal from transverse optical modes is missing at Γ and rough near it. Values above room temperature assume that the phase survives.

## Thermal conductivity of the lattice of polymorph S15

The phonons here are calculated in the learned interatomic potential that was used for the structure search.

Phonons carry heat in two ways. Each mode travels as a particle until it is scattered, which gives κ = Σ c·v·v·τ/V from its heat capacity c, group velocity v and lifetime τ. Where branches lie closer together than their widths, heat also passes between them like a wave. That second part, the coherence, comes from the terms of the Green–Kubo formula that join two different branches at one wave vector, each weighted by a Lorentzian of their difference in frequency with the sum of their widths. It is negligible in simple crystals, but its share grows with temperature, and it can dominate in large or soft cells. Both need the modes' widths, and so the cubic part of the energy.

### Polymorph S15

The structure (20 atoms in the primitive cell) is at rest in the potential, and its harmonic constants come from a supercell of 1580 atoms.

#### How anharmonic it is

Six supercells were drawn at each temperature from the harmonic phonons' own distribution of displacements, with zero-point motion and without modes under 0.3 THz. The measure is the rms of the force that the harmonic constants miss, over the rms of the whole force. The test's supercell is smaller than the phonons', and has harmonic constants of its own. Perturbation theory is taken here to be rough where that passes 0.4.

| T (K) | All atoms | Li | Cr | As | Br |
| --- | --- | --- | --- | --- | --- |
| 100 | 0.256 | 0.380 | 0.186 | 0.217 | 0.280 |
| 300 | 0.625 | 0.850 | 0.297 | 0.295 | 0.638 |
| 600 | 0.910 | 0.968 | 0.362 | 0.426 | 0.913 |

#### Third-order force constants

Each atom of the primitive cell was moved by ±0.03 Å along each axis, together with each atom within 6.23 Å of it, in a supercell of 100 atoms. That took 28,368 supercells. From the force F on a third atom, Φ = −[F(+,+) − F(+,−) − F(−,+) + F(−,−)]/(4h²), where h is the step. The constants were kept for the 16,184 ordered sets of three atoms, the first in the primitive cell, that all lie within that range of one another. They should not depend on the order of the three, and averaging over the orders changed them by 1.09%. They should also sum to zero over any one atom, since moving the whole crystal costs nothing. The cut-off breaks that rule slightly, and restoring it changed them by 1.46%.

#### Widths

A mode decays into two others, or merges with one, at a rate given by the golden rule, and its width is that rate over 2π. The sum runs over a mesh of 336 wave vectors, of which 105 are distinct, with tetrahedra for the conservation of energy. Natural isotopes add a width that doesn't depend on temperature. Widths here are full widths in THz, and a lifetime is τ = 1/(2π × width). These are the optical modes at Γ. The rule fails for a mode that is wider than its frequency, and overstates the isotopes' width in a flat branch. No separate long-range electric term is added to the phonons, so the splitting of longitudinal from transverse optical modes is missing at Γ and rough near it.

| Mode | THz | Width at 100 K | 300 K | 600 K | From isotopes | Lifetime at 300 K (ps) |
| --- | --- | --- | --- | --- | --- | --- |
| 4 | 0.80 | 0.0060 | 0.0329 | 0.0705 | 0.0000 | 4.84 |
| 5 | 0.82 | 0.0219 | 0.0794 | 0.1620 | 0.0000 | 2.00 |
| 6 | 1.10 | 0.0689 | 0.2470 | 0.5028 | 0.0000 | 0.644 |
| 7 | 1.21 | 0.0458 | 0.1564 | 0.3173 | 0.0001 | 1.02 |
| 8 | 1.25 | 0.0058 | 0.0244 | 0.0511 | 0.0001 | 6.50 |
| 9 | 1.53 | 0.0226 | 0.0811 | 0.1655 | 0.0001 | 1.96 |
| 10 | 1.66 | 0.0633 | 0.2154 | 0.4367 | 0.0010 | 0.736 |
| 11 | 1.73 | 0.0286 | 0.0987 | 0.2004 | 0.0002 | 1.61 |
| 12 | 1.81 | 0.0067 | 0.0239 | 0.0487 | 0.0001 | 6.65 |
| 13 | 1.83 | 0.0142 | 0.0593 | 0.1236 | 0.0001 | 2.68 |
| 14 | 1.97 | 0.0297 | 0.1073 | 0.2193 | 0.0007 | 1.47 |
| 15 | 2.02 | 0.0279 | 0.1298 | 0.2745 | 0.0002 | 1.22 |
| 16 | 2.06 | 0.0344 | 0.1302 | 0.2682 | 0.0006 | 1.22 |
| 17 | 2.23 | 0.0181 | 0.0980 | 0.2112 | 0.0003 | 1.62 |
| 18 | 2.24 | 0.0592 | 0.2804 | 0.5922 | 0.0016 | 0.564 |
| 19 | 2.37 | 0.0305 | 0.1093 | 0.2233 | 0.0006 | 1.45 |
| 20 | 2.48 | 0.1675 | 0.5341 | 1.0752 | 0.0012 | 0.297 |
| 21 | 2.53 | 0.0316 | 0.2201 | 0.4871 | 0.0009 | 0.720 |
| 22 | 2.87 | 0.2663 | 0.8128 | 1.6290 | 0.0022 | 0.195 |
| 23 | 2.90 | 0.0214 | 0.0826 | 0.1700 | 0.0007 | 1.91 |
| 24 | 3.10 | 0.0295 | 0.1133 | 0.2337 | 0.0020 | 1.38 |
| 25 | 3.18 | 0.0578 | 0.1815 | 0.3654 | 0.0022 | 0.866 |
| 26 | 3.37 | 1.4140 | overdamped | overdamped | 0.0095 | overdamped |
| 27 | 3.38 | 0.1042 | 0.3071 | 0.6135 | 0.0015 | 0.516 |
| 28 | 3.50 | 0.0346 | 0.1203 | 0.2449 | 0.0013 | 1.31 |
| 29 | 3.56 | 0.0225 | 0.0794 | 0.1620 | 0.0008 | 1.98 |
| 30 | 3.57 | 0.0163 | 0.0580 | 0.1184 | 0.0042 | 2.56 |
| 31 | 3.60 | 0.7919 | 2.2750 | overdamped | 0.0023 | 0.0699 |
| 32 | 3.74 | 0.1318 | 0.3948 | 0.7903 | 0.0032 | 0.400 |
| 33 | 3.98 | 0.1198 | 0.3613 | 0.7244 | 0.0005 | 0.440 |
| 34 | 4.18 | 0.0648 | 0.2025 | 0.4078 | 0.0013 | 0.781 |
| 35 | 4.27 | 0.3112 | 0.9323 | 1.8664 | 0.0292 | 0.166 |
| 36 | 4.36 | 0.0866 | 0.2747 | 0.5542 | 0.0015 | 0.576 |
| 37 | 4.52 | 0.0333 | 0.1047 | 0.2107 | 0.0016 | 1.50 |
| 38 | 4.72 | 0.1520 | 0.4398 | 0.8773 | 0.0047 | 0.358 |
| 39 | 4.96 | 0.0832 | 0.2378 | 0.4739 | 0.0060 | 0.653 |
| 40 | 5.05 | 0.3964 | 1.1135 | 2.2132 | 0.0040 | 0.142 |
| 41 | 5.45 | 0.2620 | 0.8333 | 1.6805 | 0.1726 | 0.158 |
| 42 | 5.55 | 0.1955 | 0.6808 | 1.3863 | 0.0023 | 0.233 |
| 43 | 5.82 | 0.0878 | 0.2403 | 0.4764 | 0.0001 | 0.662 |
| 44 | 5.97 | 0.0427 | 0.1327 | 0.2671 | 0.0043 | 1.16 |
| 45 | 6.20 | 0.0605 | 0.1720 | 0.3426 | 0.0018 | 0.916 |
| 46 | 6.44 | 0.0881 | 0.2530 | 0.5046 | 0.0007 | 0.627 |
| 47 | 6.86 | 0.4018 | 1.3456 | 2.7332 | 0.0456 | 0.114 |
| 48 | 7.28 | 0.0398 | 0.1070 | 0.2118 | 0.0003 | 1.48 |
| 49 | 7.31 | 0.0295 | 0.0786 | 0.1554 | 0.0056 | 1.89 |
| 50 | 7.45 | 0.2424 | 0.8686 | 1.7764 | 0.2112 | 0.147 |
| 51 | 7.47 | 0.2714 | 0.9330 | 1.9013 | 0.0931 | 0.155 |
| 52 | 7.49 | 0.3342 | 1.1094 | 2.2512 | 0.2955 | 0.113 |
| 53 | 7.83 | 0.2858 | 0.7757 | 1.5372 | 0.0227 | 0.199 |
| 54 | 8.37 | 0.0346 | 0.0867 | 0.1701 | 0.0065 | 1.71 |
| 55 | 8.41 | 0.0874 | 0.2132 | 0.4165 | 0.0050 | 0.729 |
| 56 | 8.54 | 0.0729 | 0.1832 | 0.3592 | 0.0040 | 0.850 |
| 57 | 8.76 | 0.8498 | 2.0922 | 4.0899 | 0.0709 | 0.0736 |
| 58 | 9.67 | 0.7095 | 1.7452 | 3.4086 | 0.0257 | 0.0899 |
| 59 | 9.91 | 1.2177 | 2.9396 | 5.7262 | 0.0507 | 0.0532 |
| 60 | 10.95 | 1.2327 | 2.8154 | 5.4390 | 0.0048 | 0.0564 |

Over the whole mesh at 300 K, with the branches numbered by frequency and the means weighted by heat capacity:

| Branch | Mean THz | Heat capacity (kJ/(m³ K)) | Mean speed (km/s) | Mean width (THz) | Particle conductivity (mW/(m K)) |
| --- | --- | --- | --- | --- | --- |
| 1 | 1.17 | 28.6 | 1.046 | 0.6110 | 35.8 |
| 2 | 1.30 | 28.6 | 1.056 | 0.2872 | 60.9 |
| 3 | 1.43 | 28.5 | 1.078 | 0.2696 | 47.8 |
| 4 | 1.51 | 28.6 | 0.930 | 0.2366 | 38.2 |
| 5 | 1.61 | 28.6 | 1.040 | 0.1618 | 30.4 |
| 6 | 1.72 | 28.6 | 1.053 | 0.1057 | 39.4 |
| 7 | 1.81 | 28.6 | 0.872 | 0.1066 | 24.0 |
| 8 | 1.90 | 28.5 | 0.882 | 0.1584 | 29.2 |
| 9 | 1.97 | 28.5 | 0.909 | 0.1893 | 38.9 |
| 10 | 2.04 | 28.5 | 0.621 | 0.1632 | 12.3 |
| 11 | 2.11 | 28.5 | 0.635 | 0.1855 | 9.1 |
| 12 | 2.19 | 28.5 | 0.638 | 0.2265 | 10.1 |
| 13 | 2.29 | 28.4 | 0.612 | 0.1425 | 8.4 |
| 14 | 2.37 | 28.4 | 0.559 | 0.1590 | 9.6 |
| 15 | 2.46 | 28.4 | 0.817 | 0.1514 | 31.5 |
| 16 | 2.54 | 28.4 | 0.666 | 0.1943 | 10.9 |
| 17 | 2.62 | 28.4 | 0.621 | 0.1990 | 9.6 |
| 18 | 2.72 | 28.3 | 0.735 | 0.1405 | 19.3 |
| 19 | 2.82 | 28.3 | 0.709 | 0.1920 | 6.5 |
| 20 | 2.89 | 28.3 | 0.698 | 0.2256 | 9.2 |
| 21 | 2.98 | 28.2 | 0.550 | 0.2837 | 4.0 |
| 22 | 3.11 | 28.2 | 0.502 | 0.3144 | 5.5 |
| 23 | 3.18 | 28.2 | 0.494 | 0.3411 | 2.6 |
| 24 | 3.27 | 28.1 | 0.393 | 0.3570 | 1.3 |
| 25 | 3.34 | 28.1 | 0.363 | 0.5574 | 1.3 |
| 26 | 3.41 | 28.1 | 0.319 | 0.7028 | 0.9 |
| 27 | 3.47 | 28.0 | 0.333 | 0.7812 | 1.2 |
| 28 | 3.56 | 28.0 | 0.462 | 0.4605 | 2.7 |
| 29 | 3.64 | 28.0 | 0.346 | 0.2853 | 1.5 |
| 30 | 3.73 | 27.9 | 0.397 | 0.2598 | 2.2 |
| 31 | 3.80 | 27.9 | 0.487 | 0.4441 | 2.1 |
| 32 | 3.92 | 27.8 | 0.376 | 0.5036 | 1.2 |
| 33 | 4.00 | 27.8 | 0.442 | 0.5581 | 0.8 |
| 34 | 4.21 | 27.7 | 0.261 | 0.3504 | 0.5 |
| 35 | 4.29 | 27.7 | 0.368 | 0.3045 | 1.0 |
| 36 | 4.40 | 27.6 | 0.371 | 0.4757 | 0.6 |
| 37 | 4.48 | 27.6 | 0.188 | 0.5792 | 0.1 |
| 38 | 4.66 | 27.5 | 0.363 | 0.4436 | 1.1 |
| 39 | 4.79 | 27.4 | 0.356 | 0.2084 | 1.2 |
| 40 | 4.86 | 27.4 | 0.400 | 0.3653 | 1.0 |
| 41 | 5.27 | 27.1 | 0.404 | 0.3239 | 1.7 |
| 42 | 5.44 | 27.0 | 0.493 | 0.3024 | 1.9 |
| 43 | 5.78 | 26.8 | 0.727 | 0.4476 | 2.0 |
| 44 | 6.28 | 26.5 | 0.351 | 0.7484 | 1.1 |
| 45 | 6.47 | 26.3 | 0.459 | 0.7656 | 1.1 |
| 46 | 6.57 | 26.3 | 0.552 | 0.4225 | 1.3 |
| 47 | 6.94 | 26.0 | 0.641 | 1.1394 | 1.0 |
| 48 | 7.38 | 25.7 | 0.571 | 0.3591 | 5.1 |
| 49 | 7.42 | 25.6 | 0.595 | 0.4738 | 4.4 |
| 50 | 7.60 | 25.5 | 0.240 | 1.1114 | 0.2 |
| 51 | 7.69 | 25.4 | 0.487 | 0.8542 | 1.9 |
| 52 | 7.84 | 25.3 | 0.415 | 0.7859 | 1.1 |
| 53 | 7.95 | 25.2 | 0.372 | 0.5213 | 0.8 |
| 54 | 8.07 | 25.1 | 0.583 | 0.3414 | 3.1 |
| 55 | 8.19 | 25.0 | 0.622 | 0.2867 | 4.1 |
| 56 | 8.40 | 24.8 | 0.443 | 0.8403 | 0.5 |
| 57 | 8.69 | 24.5 | 0.862 | 1.4262 | 1.1 |
| 58 | 9.02 | 24.3 | 1.062 | 1.7183 | 1.3 |
| 59 | 9.60 | 23.7 | 1.496 | 1.8072 | 2.1 |
| 60 | 10.25 | 23.1 | 1.445 | 2.4777 | 1.5 |

The heat capacity comes to 1.64 MJ/(m³ K), and the last column to 0.551 W/(m K). The mean mode moves at 0.61 km/s and has a width of 0.48 THz, against a mean spacing between branches of 10.95/60 = 0.18 THz. Weighted by the particle conductivity, the median speed is 1.68 km/s, the median lifetime 2.8 ps and the median mean free path 4.8 nm.

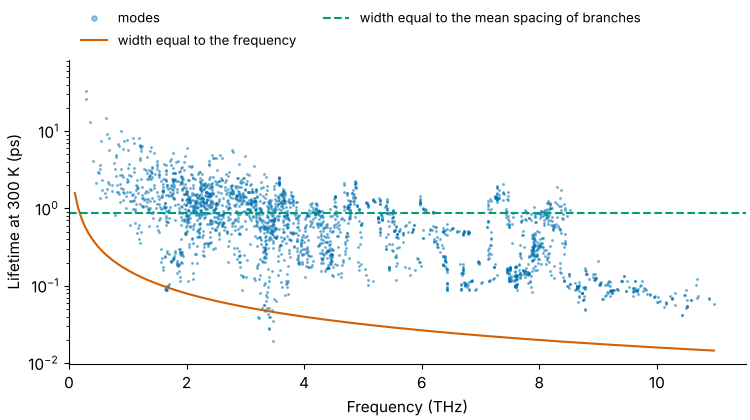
The lifetimes at 300 K of 2,500 modes of S15, picked at random from the mesh's distinct wave vectors. Modes below the dashed line overlap their neighbours, as do some above it where branches crowd. Below the solid line a mode would hardly oscillate, and 16 of those drawn lie there.

#### The conductivity

Conductivities are in W/(m K). x, y and z are the Cartesian axes in which the conventional cell's unit vectors are a = (−1.000, 0.000, 0.000), b = (0.000, 1.000, 0.000), c = (0.260, 0.000, −0.966).

| T (K) | xx | yy | zz | yz | xz | xy | Mean as particles | Mean between branches | Mean in total | Width ÷ frequency, capped at 100%, mean by heat capacity |
| --- | --- | --- | --- | --- | --- | --- | --- | --- | --- | --- |
| 50 | 2.407 | 11.025 | 0.922 | 0.000 | 0.027 | 0.000 | 4.704 | 0.080 | 4.784 | 1.5% |
| 100 | 0.937 | 4.700 | 0.374 | 0.000 | −0.003 | 0.000 | 1.851 | 0.153 | 2.004 | 3.4% |
| 150 | 0.654 | 3.085 | 0.288 | 0.000 | −0.008 | 0.000 | 1.151 | 0.191 | 1.342 | 5.2% |
| 200 | 0.542 | 2.357 | 0.258 | 0.000 | −0.010 | 0.000 | 0.841 | 0.211 | 1.053 | 7.0% |
| 300 | 0.444 | 1.662 | 0.235 | 0.000 | −0.011 | 0.000 | 0.551 | 0.229 | 0.780 | 10.5% |
| 400 | 0.397 | 1.317 | 0.224 | 0.000 | −0.012 | 0.000 | 0.411 | 0.236 | 0.646 | 13.8% |
| 500 | 0.369 | 1.109 | 0.218 | 0.000 | −0.012 | 0.000 | 0.328 | 0.238 | 0.566 | 17.0% |
| 600 | 0.350 | 0.969 | 0.214 | 0.000 | −0.012 | 0.000 | 0.273 | 0.238 | 0.511 | 20.2% |
| 750 | 0.329 | 0.826 | 0.211 | 0.000 | −0.013 | 0.000 | 0.218 | 0.237 | 0.455 | 24.8% |
| 900 | 0.314 | 0.729 | 0.209 | 0.000 | −0.014 | 0.000 | 0.182 | 0.236 | 0.417 | 29.1% |

At 300 K the principal values are 0.234, 0.444 and 1.66, and the terms between branches give 29% of the mean. From 300 to 600 K the mean goes as T to the power −0.61, where particles with a classical heat capacity would give −1. The value at 50 K hangs on few modes, and is the least sure.

With the heat capacity C, the mean conductivity gives the diffusivity κ/C, which sets how fast a change of temperature spreads, and the effusivity √(κC), which sets how much heat a surface takes up.

| T (K) | κ (W/(m K)) | C (MJ/(m³ K)) | Diffusivity (mm²/s) | Effusivity (W √s/(m² K)) |
| --- | --- | --- | --- | --- |
| 100 | 2.00 | 1.18 | 1.70 | 1540 |
| 300 | 0.780 | 1.64 | 0.477 | 1130 |
| 600 | 0.511 | 1.70 | 0.300 | 930 |

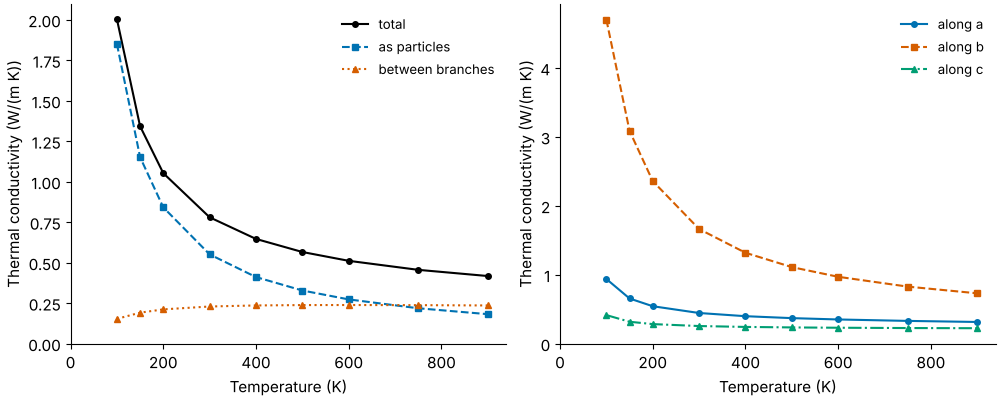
The lattice's thermal conductivity of S15, from the first run (on a mesh, with Lorentzian lines), as the mean over directions with its two parts (left), and in total along the conventional cell's axes (right).

#### Which phonons carry it

| Frequency (THz) | Particle conductivity at 300 K (mW/(m K)) |
| --- | --- |
| 0.00 to 0.55 | 44.5 |
| 0.55 to 1.10 | 100.3 |
| 1.10 to 1.65 | 107.7 |
| 1.65 to 2.20 | 120.9 |
| 2.20 to 2.74 | 92.8 |
| 2.74 to 3.29 | 27.1 |
| 3.29 to 3.84 | 12.3 |
| 3.84 to 4.39 | 4.3 |
| 4.39 to 4.94 | 4.0 |
| 4.94 to 5.49 | 3.1 |
| 5.49 to 6.04 | 2.7 |
| 6.04 to 6.59 | 2.5 |
| 6.59 to 7.14 | 1.4 |
| 7.14 to 7.69 | 10.1 |
| 7.69 to 8.23 | 9.6 |
| 8.23 to 8.78 | 2.5 |
| 8.78 to 9.33 | 1.6 |
| 9.33 to 9.88 | 1.5 |
| 9.88 to 10.43 | 1.5 |
| 10.43 to 10.98 | 0.5 |

| Mean free path up to (nm) | Share of the particle conductivity |
| --- | --- |
| 0.12 | 0.6% |
| 0.24 | 2.4% |
| 0.48 | 5.8% |
| 0.96 | 12.5% |
| 1.9 | 24.6% |
| 3.9 | 42.0% |
| 7.7 | 67.8% |
| 15 | 85.9% |
| 31 | 93.5% |
| 62 | 98.2% |

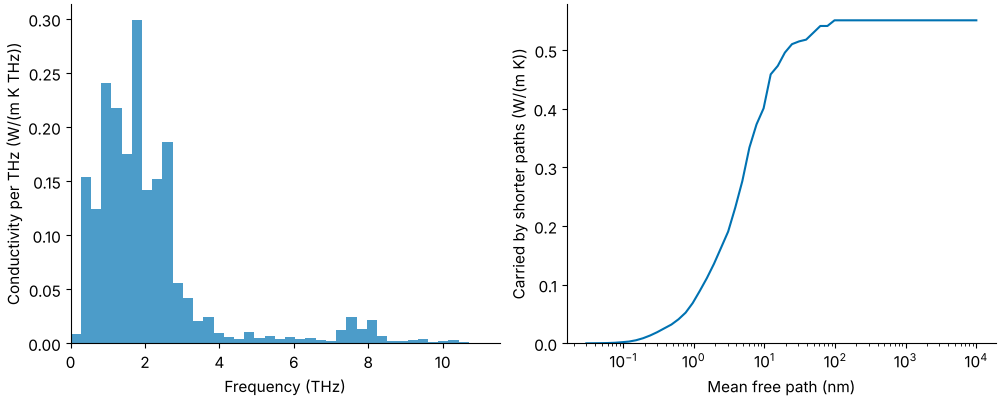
Which phonons of S15 carry the particle part of the conductivity at 300 K, by frequency (left) and accumulated over mean free path (right). Half of it comes from under 1.7 THz, and half from paths shorter than 4.8 nm.

Walls a distance L apart add a rate of about v/L to each mode. This is the mean conductivity with them, taking the terms between branches as unchanged, beside that of an isotopically pure crystal.

| T (K) | Large crystal | L = 10 nm | L = 30 nm | L = 100 nm | L = 1,000 nm | No isotopes |
| --- | --- | --- | --- | --- | --- | --- |
| 100 | 2.00 | 0.842 | 1.23 | 1.60 | 1.93 | 2.03 |
| 300 | 0.780 | 0.588 | 0.679 | 0.739 | 0.775 | 0.783 |
| 600 | 0.511 | 0.448 | 0.482 | 0.500 | 0.510 | 0.512 |

#### Convergence

At 300 K, as means over directions in W/(m K):

| Run | Wave vectors | Range of the constants (Å) | As particles | Between branches | Total |
| --- | --- | --- | --- | --- | --- |
| Main | 336 | 6.23 | 0.551 | 0.229 | 0.780 |
| Coarser mesh | 132 | 6.23 | 0.515 | 0.227 | 0.742 |
| Coarser mesh and shorter range | 132 | 5.14 | 0.514 | 0.227 | 0.740 |

The runs' differences give an error bar on the mean at 300 K. Where the finer mesh gives more, what a mesh misses is taken to go as its spacing.

| Source | Arithmetic | Change (W/(m K)) |
| --- | --- | --- |
| Mesh, carried on to an endless one | (0.780 − 0.742)/(∛(336/132) − 1) | 0.104 |
| Range of the constants | 0.740 − 0.742 | −0.002 |

The root of the sum of their squares is 0.104 W/(m K).

A finite mesh misses the longest sound waves, and relaxation times treat collisions that keep the crystal momentum as if they resisted the flow. Both tend to make the value too low, and leaving out four-phonon scattering and defects makes it too high.

### The polymorph's values

At 300 K the mean is 0.78 ± 0.10 W/(m K). That bar is the mean's alone, and covers the mesh and the range of the third-order constants, but those constants weren't tested against DFT for S15. It doesn't cover the harmonic supercell's size, four-phonon scattering, the shift of frequencies with temperature or defects, which may matter more.

At 300 K S15 conducts 0.444, 1.66 and 0.255 W/(m K) along its conventional axes a, b and c. Half of its particle part comes from mean free paths under 4.8 nm, and grains of 30 nm would bring the mean down to 0.679 W/(m K).

In S15 the modes' widths at 300 K average 11% of their frequencies, counting none as over 100%, and modes wider than their frequency hold 0.6% of the heat capacity. The theory takes the widths to be small, so the value is far rougher than its bar. The potential has no spins, so magnetic order, its heat capacity and its coupling to the lattice are left out. In S15 63% of the rms force at 300 K isn't harmonic, so its values at that temperature and above are rough. No separate long-range electric term is added to the phonons, so the splitting of longitudinal from transverse optical modes is missing at Γ and rough near it. The values are for a perfect crystal, and assume that the phase survives at each temperature.



Further known sources of error: the mesh of k-points or wave vectors.

## Powder patterns and thermal motion of polymorph S15

DFT here is VASP in r²SCAN+rVV10.

The phonons here are calculated in the learned interatomic potential that was used for the structure search.

A powder pattern is how a laboratory would recognise the phase. The lines' places follow from the cell by Bragg's law, λ = 2d sin θ, and their strengths from the structure factor F = Σ f·exp(−2π² g·U·g)·exp(2πi g·r), summed over the atoms. Here g is the reciprocal vector of length 1/d, r an atom's place, U its tensor of mean square displacements, and f its scattering strength. For X-rays f starts at the atomic number and falls with sin θ/λ, and for neutrons it's a fixed length, which doesn't grow with the atomic number. Both come from standard tables for neutral, natural atoms. The wavelength is set to λ = 1.5406 Å (copper Kα₁) throughout.

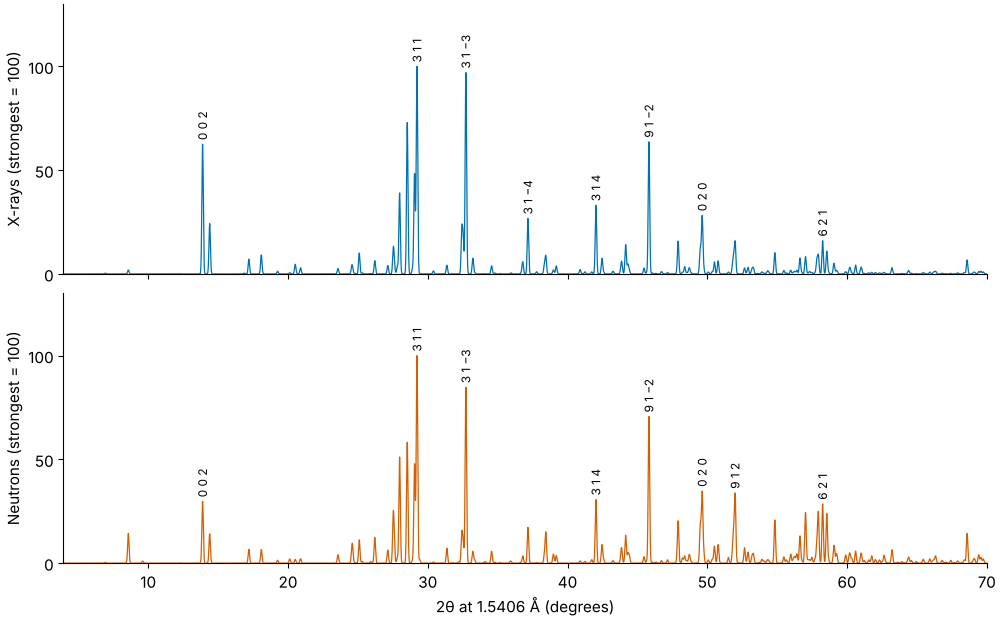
The calculated powder pattern of S15, for X-rays (top) and neutrons (bottom). Lines are given a full width of 0.12°, and some strong peaks are labelled, in the conventional cell of S15, by the reflection that adds the most at their top.

### Polymorph S15

DFT's static cell, in Cm, has a = 20.918, b = 3.659 and c = 13.106 Å, with α = 90.0°, β = 105.2° and γ = 90.0°. The thermal strain comes from the learned potential's phonons in twelve strained cells. To first order it is the elastic compliance times Σ E·γ/V, where E is a mode's energy with its zero-point part, γ its Grüneisen tensor and V the volume. At 300 K that gives 1.72%, 0.32% and 0.40% along a, b and c. The cell then has a = 21.278, b = 3.670 and c = 13.158 Å, with α = 90.0°, β = 104.4° and γ = 90.0°, which is 2.8% larger in volume. The fractional coordinates are left as DFT's.

#### Thermal motion

An atom of mass m has U = Σ E·e·e*/(m·ω²), averaged over the mesh's wave vectors and summed over the branches, where E is a mode's energy with its zero-point part and e the atom's part of its eigenvector. These come from the learned potential's harmonic phonons, on a mesh of 20×8×6. A finite mesh misses a little of the longest waves' motion. At 300 K the distinct sites have the following, in Å², with B = 8π²U for the mean.

| Element and Wyckoff letter | x | y | z | Least U | Middle | Greatest | Mean U | B |
| --- | --- | --- | --- | --- | --- | --- | --- | --- |
| Li a | 0.4373 | 0.5000 | 0.0357 | 0.0219 | 0.0239 | 0.1794 | 0.0751 | 5.93 |
| Li a | 0.4920 | 0.5000 | 0.7860 | 0.0227 | 0.0244 | 0.0751 | 0.0407 | 3.22 |
| Li a | 0.4356 | 0.5000 | 0.5345 | 0.0276 | 0.0290 | 0.0304 | 0.0290 | 2.29 |
| Li a | 0.3798 | 0.5000 | 0.2824 | 0.0227 | 0.0244 | 0.0750 | 0.0407 | 3.21 |
| Cr a | 0.0875 | 0.5000 | 0.5138 | 0.0105 | 0.0118 | 0.0228 | 0.0150 | 1.19 |
| Cr a | 0.0968 | 0.5000 | 0.0307 | 0.0109 | 0.0174 | 0.0231 | 0.0171 | 1.35 |
| Cr a | 0.2752 | 0.0000 | 0.0373 | 0.0109 | 0.0174 | 0.0231 | 0.0171 | 1.35 |
| Cr a | 0.2840 | 0.0000 | 0.5547 | 0.0105 | 0.0118 | 0.0228 | 0.0150 | 1.19 |
| As a | 0.1766 | 0.0000 | 0.6040 | 0.0123 | 0.0130 | 0.0189 | 0.0147 | 1.16 |
| As a | 0.1949 | 0.5000 | 0.4646 | 0.0123 | 0.0130 | 0.0189 | 0.0147 | 1.16 |
| Br a | 0.1257 | 0.0000 | 0.9126 | 0.0130 | 0.0170 | 0.0216 | 0.0172 | 1.36 |
| Br a | 0.0167 | 0.5000 | 0.6549 | 0.0124 | 0.0139 | 0.0226 | 0.0163 | 1.29 |
| Br a | 0.4634 | 0.0000 | 0.9089 | 0.0125 | 0.0162 | 0.0197 | 0.0161 | 1.27 |
| Br a | 0.0761 | 0.0000 | 0.1519 | 0.0135 | 0.0165 | 0.0318 | 0.0206 | 1.63 |
| Br a | 0.4086 | 0.0000 | 0.1599 | 0.0125 | 0.0162 | 0.0197 | 0.0161 | 1.27 |
| Br a | 0.2960 | 0.5000 | 0.9164 | 0.0135 | 0.0165 | 0.0318 | 0.0206 | 1.63 |
| Br a | 0.3580 | 0.5000 | 0.6679 | 0.0125 | 0.0152 | 0.0200 | 0.0159 | 1.26 |
| Br a | 0.2461 | 0.5000 | 0.1554 | 0.0130 | 0.0170 | 0.0216 | 0.0172 | 1.36 |
| Br a | 0.0135 | 0.0000 | 0.4008 | 0.0125 | 0.0152 | 0.0200 | 0.0159 | 1.26 |
| Br a | 0.3548 | 0.0000 | 0.4135 | 0.0124 | 0.0139 | 0.0226 | 0.0163 | 1.29 |

| T (K) | Mean U of Li | Mean U of Cr | Mean U of As | Mean U of Br |
| --- | --- | --- | --- | --- |
| 0 | 0.0133 | 0.0026 | 0.0022 | 0.0025 |
| 100 | 0.0198 | 0.0060 | 0.0054 | 0.0062 |
| 200 | 0.0324 | 0.0109 | 0.0100 | 0.0116 |
| 300 | 0.0464 | 0.0161 | 0.0147 | 0.0172 |
| 400 | 0.0607 | 0.0213 | 0.0195 | 0.0229 |
| 600 | 0.0899 | 0.0318 | 0.0292 | 0.0342 |
| 900 | 0.1341 | 0.0476 | 0.0437 | 0.0512 |

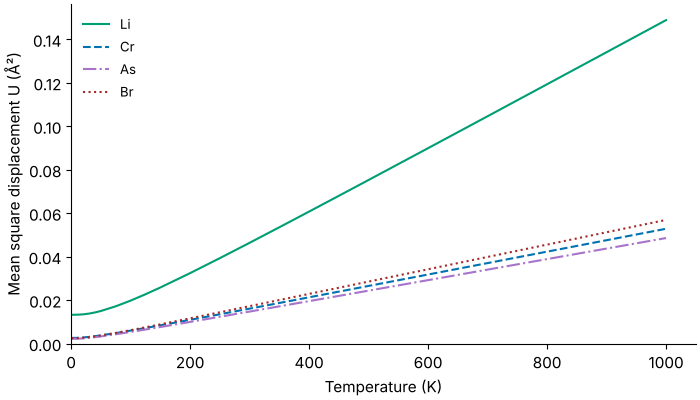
The harmonic mean square displacement along one direction in S15, averaged over directions and over each element's atoms. What remains at 0 K is zero-point motion.

#### The strongest X-ray line, worked through

For 3 1 1, d = 3.0530 Å, so 2θ = 29.23° and sin θ/λ = 0.1638 per Å. Each element's sum is over its atoms in the calculated cell of 20, and holds their phases and thermal factors.

| Element | f (electrons) | Sum, real part | Imaginary part |
| --- | --- | --- | --- |
| Li | 1.85 | 0.871 | −1.274 |
| Cr | 19.53 | 0.080 | −0.111 |
| As | 27.70 | −0.278 | 0.429 |
| Br | 29.43 | −4.589 | 7.046 |

Adding f times each sum gives |F| = 256.1 electrons. The line's strength is |F|² times the number of equivalent reflections, 4, times the Lorentz and polarisation factor (1 + cos²2θ)/(sin²θ·cos θ) = 28.6. Neutrons have the same form without the factor 1 + cos²2θ.

#### Lines

From 2θ = 3.1° to 70°, 141 distinct reflections reach 1% of the strongest for X-rays or for neutrons. Reflections that overlap are listed apart.

| h k l | d (Å) | 2θ (°) | Equivalents | X-ray F (electrons) | X-ray strength (strongest = 100) | Neutron F (fm) | Neutron strength (strongest = 100) |
| --- | --- | --- | --- | --- | --- | --- | --- |
| 2 0 0 | 10.3029 | 8.58 | 2 | 14.2 | 1.9 | 10.1 | 14.3 |
| 2 0 −1 | 9.2133 | 9.59 | 2 | 1.9 | 0.0 | 3.0 | 1.0 |
| 0 0 2 | 6.3714 | 13.89 | 2 | 132.4 | 62.6 | 23.6 | 29.8 |
| 2 0 −2 | 6.1479 | 14.40 | 2 | 85.5 | 24.3 | 16.8 | 14.1 |
| 4 0 0 | 5.1515 | 17.20 | 2 | 55.5 | 7.1 | 13.8 | 6.7 |
| 2 0 2 | 4.8999 | 18.09 | 2 | 66.4 | 9.2 | 14.4 | 6.6 |
| 4 0 −2 | 4.6066 | 19.25 | 2 | 26.6 | 1.3 | 7.0 | 1.4 |
| 4 0 1 | 4.4092 | 20.12 | 2 | 19.0 | 0.6 | 8.8 | 2.0 |
| 2 0 −3 | 4.3253 | 20.52 | 2 | 53.9 | 4.7 | 8.4 | 1.8 |
| 0 0 3 | 4.2476 | 20.90 | 2 | 43.9 | 3.0 | 9.4 | 2.1 |
| 4 0 −3 | 3.7711 | 23.57 | 2 | 46.8 | 2.6 | 14.5 | 4.0 |
| 2 0 3 | 3.6216 | 24.56 | 2 | 51.4 | 2.9 | 15.5 | 4.2 |
| 1 1 0 | 3.6134 | 24.62 | 4 | 32.3 | 2.3 | 13.9 | 6.8 |
| 6 0 −1 | 3.5455 | 25.10 | 2 | 97.7 | 10.1 | 25.8 | 11.3 |
| 6 0 −2 | 3.3976 | 26.21 | 2 | 81.7 | 6.4 | 28.2 | 12.4 |
| 2 0 −4 | 3.2833 | 27.14 | 2 | 67.5 | 4.1 | 20.9 | 6.4 |
| 3 1 0 | 3.2371 | 27.53 | 4 | 78.8 | 10.8 | 27.8 | 21.9 |
| 3 1 −1 | 3.2293 | 27.60 | 4 | 54.3 | 5.1 | 16.4 | 7.5 |
| 1 1 −2 | 3.2038 | 27.82 | 4 | 47.0 | 3.7 | 9.2 | 2.3 |
| 0 0 4 | 3.1857 | 27.99 | 2 | 215.9 | 39.0 | 61.1 | 51.1 |
| 6 0 1 | 3.1259 | 28.53 | 2 | 301.6 | 73.0 | 66.4 | 58.3 |
| 1 1 2 | 3.0858 | 28.91 | 4 | 39.3 | 2.4 | 7.2 | 1.3 |
| 6 0 −3 | 3.0711 | 29.05 | 2 | 249.0 | 47.9 | 61.1 | 47.6 |
| 3 1 1 | 3.0530 | 29.23 | 4 | 256.1 | 100.0 | 62.9 | 100.0 |
| 3 1 −2 | 3.0335 | 29.42 | 4 | 10.3 | 0.2 | 8.2 | 1.7 |
| 4 0 3 | 2.9374 | 30.41 | 2 | 46.2 | 1.5 | 6.8 | 0.5 |
| 2 0 4 | 2.8496 | 31.37 | 2 | 80.3 | 4.2 | 25.5 | 7.2 |
| 3 1 2 | 2.7581 | 32.44 | 4 | 128.2 | 20.0 | 25.6 | 13.6 |
| 6 0 2 | 2.7502 | 32.53 | 2 | 164.5 | 16.4 | 30.5 | 9.6 |
| 3 1 −3 | 2.7342 | 32.73 | 4 | 284.9 | 97.1 | 64.4 | 84.8 |
| 1 1 3 | 2.6947 | 33.22 | 4 | 32.5 | 1.2 | 9.5 | 1.8 |
| 6 0 −4 | 2.6944 | 33.22 | 2 | 104.7 | 6.3 | 19.7 | 3.8 |
| 5 1 −2 | 2.6846 | 33.35 | 4 | 23.8 | 0.6 | 9.2 | 1.7 |
| 5 1 1 | 2.5927 | 34.57 | 4 | 60.7 | 3.9 | 17.6 | 5.7 |
| 1 1 −4 | 2.4432 | 36.76 | 4 | 40.3 | 1.5 | 2.9 | 0.1 |
| 3 1 3 | 2.4401 | 36.80 | 4 | 72.1 | 4.8 | 14.3 | 3.4 |
| 3 1 −4 | 2.4170 | 37.17 | 4 | 171.8 | 26.7 | 32.7 | 17.2 |
| 5 1 2 | 2.3787 | 37.79 | 4 | 35.1 | 1.1 | 4.2 | 0.3 |
| 6 0 −5 | 2.3455 | 38.35 | 2 | 102.8 | 4.5 | 22.3 | 3.8 |
| 1 1 4 | 2.3394 | 38.45 | 4 | 97.6 | 8.0 | 30.1 | 13.8 |
| 7 1 −2 | 2.3083 | 38.99 | 4 | 48.5 | 1.9 | 17.1 | 4.4 |
| 7 1 0 | 2.2964 | 39.20 | 4 | 69.2 | 3.9 | 15.7 | 3.6 |
| 8 0 2 | 2.2046 | 40.90 | 2 | 75.4 | 2.1 | 12.6 | 1.1 |
| 7 1 1 | 2.1869 | 41.25 | 4 | 38.3 | 1.1 | 7.8 | 0.8 |
| 4 0 −6 | 2.1627 | 41.73 | 2 | 53.0 | 1.0 | 16.1 | 1.7 |
| 3 1 4 | 2.1479 | 42.03 | 4 | 217.8 | 32.7 | 48.6 | 30.7 |
| 1 1 −5 | 2.1269 | 42.47 | 4 | 103.5 | 7.2 | 24.9 | 7.9 |
| 10 0 −2 | 2.1216 | 42.58 | 2 | 45.9 | 0.7 | 16.2 | 1.7 |
| 6 0 4 | 2.0902 | 43.25 | 2 | 58.7 | 1.1 | 12.1 | 0.9 |
| 7 1 −4 | 2.0629 | 43.85 | 4 | 89.6 | 5.0 | 22.9 | 6.3 |
| 10 0 0 | 2.0606 | 43.90 | 2 | 74.7 | 1.7 | 17.3 | 1.8 |
| 6 0 −6 | 2.0493 | 44.16 | 2 | 213.7 | 14.1 | 47.5 | 13.4 |
| 5 1 −5 | 2.0430 | 44.30 | 4 | 66.4 | 2.7 | 13.9 | 2.3 |
| 1 1 5 | 2.0411 | 44.35 | 4 | 61.9 | 2.3 | 14.8 | 2.6 |
| 7 1 2 | 2.0376 | 44.42 | 4 | 47.3 | 1.4 | 16.0 | 3.0 |
| 8 0 3 | 1.9931 | 45.47 | 2 | 99.3 | 2.8 | 23.4 | 3.1 |
| 9 1 −2 | 1.9786 | 45.82 | 4 | 335.0 | 63.7 | 79.6 | 70.7 |
| 9 1 0 | 1.9426 | 46.72 | 4 | 46.5 | 1.2 | 10.5 | 1.2 |
| 5 1 4 | 1.9258 | 47.15 | 4 | 35.6 | 0.7 | 12.4 | 1.6 |
| 7 1 −5 | 1.8996 | 47.85 | 4 | 39.8 | 0.8 | 13.6 | 1.9 |
| 3 1 5 | 1.8970 | 47.91 | 4 | 173.8 | 15.5 | 43.6 | 19.6 |
| 8 0 −6 | 1.8855 | 48.23 | 2 | 55.6 | 0.8 | 21.8 | 2.4 |
| 3 1 −6 | 1.8800 | 48.38 | 4 | 84.0 | 3.5 | 18.6 | 3.5 |
| 2 0 −7 | 1.8745 | 48.53 | 2 | 46.2 | 0.5 | 15.2 | 1.2 |
| 4 0 −7 | 1.8690 | 48.68 | 2 | 81.6 | 1.6 | 19.2 | 1.9 |
| 1 1 −6 | 1.8670 | 48.74 | 4 | 61.8 | 1.9 | 17.4 | 3.1 |
| 9 1 −4 | 1.8406 | 49.48 | 4 | 119.7 | 6.8 | 30.3 | 9.0 |
| 6 0 5 | 1.8389 | 49.53 | 2 | 169.0 | 6.8 | 48.7 | 11.6 |
| 0 2 0 | 1.8352 | 49.64 | 2 | 338.8 | 27.2 | 82.3 | 32.9 |
| 10 0 2 | 1.8315 | 49.74 | 2 | 100.7 | 2.4 | 31.1 | 4.7 |
| 0 0 7 | 1.8204 | 50.07 | 2 | 63.8 | 0.9 | 18.1 | 1.6 |
| 4 0 6 | 1.8108 | 50.35 | 2 | 68.5 | 1.1 | 19.6 | 1.8 |
| 6 0 −7 | 1.8054 | 50.51 | 2 | 159.1 | 5.8 | 40.0 | 7.6 |
| 1 1 6 | 1.7970 | 50.77 | 4 | 101.2 | 4.6 | 25.9 | 6.3 |
| 8 0 4 | 1.7959 | 50.80 | 2 | 93.1 | 1.9 | 25.4 | 3.0 |
| 12 0 −2 | 1.7728 | 51.51 | 2 | 64.9 | 0.9 | 24.5 | 2.7 |
| 0 2 2 | 1.7635 | 51.80 | 4 | 87.0 | 3.3 | 22.0 | 4.4 |
| 12 0 −1 | 1.7609 | 51.88 | 2 | 188.1 | 7.6 | 54.5 | 13.4 |
| 2 2 −2 | 1.7585 | 51.96 | 4 | 57.2 | 1.4 | 15.6 | 2.2 |
| 9 1 2 | 1.7573 | 52.00 | 4 | 182.0 | 14.1 | 58.4 | 30.8 |
| 7 1 −6 | 1.7366 | 52.66 | 4 | 83.9 | 2.9 | 29.1 | 7.5 |
| 5 1 5 | 1.7289 | 52.92 | 4 | 79.6 | 2.6 | 21.0 | 3.9 |
| 4 2 0 | 1.7287 | 52.92 | 4 | 35.9 | 0.5 | 12.5 | 1.4 |
| 2 0 7 | 1.7206 | 53.19 | 2 | 103.9 | 2.2 | 25.1 | 2.7 |
| 2 2 2 | 1.7186 | 53.26 | 4 | 45.7 | 0.8 | 13.2 | 1.5 |
| 12 0 0 | 1.7172 | 53.31 | 2 | 106.6 | 2.3 | 27.1 | 3.2 |
| 8 0 −7 | 1.6997 | 53.90 | 2 | 65.0 | 0.8 | 16.7 | 1.2 |
| 3 1 6 | 1.6871 | 54.33 | 4 | 56.6 | 1.2 | 13.0 | 1.4 |
| 3 1 −7 | 1.6729 | 54.83 | 4 | 165.0 | 10.3 | 50.2 | 20.8 |
| 1 1 −7 | 1.6551 | 55.47 | 4 | 67.7 | 1.7 | 19.2 | 3.0 |
| 4 2 −3 | 1.6501 | 55.65 | 4 | 33.7 | 0.4 | 13.5 | 1.5 |
| 4 0 −8 | 1.6417 | 55.97 | 2 | 99.7 | 1.8 | 32.9 | 4.3 |
| 2 2 3 | 1.6370 | 56.14 | 4 | 38.0 | 0.5 | 14.2 | 1.6 |
| 11 1 −4 | 1.6348 | 56.22 | 4 | 44.1 | 0.7 | 13.5 | 1.4 |
| 6 0 6 | 1.6333 | 56.28 | 2 | 58.8 | 0.6 | 22.4 | 2.0 |
| 6 2 −1 | 1.6298 | 56.41 | 4 | 71.0 | 1.8 | 23.8 | 4.5 |
| 12 0 −5 | 1.6240 | 56.63 | 2 | 208.0 | 7.6 | 57.6 | 13.0 |
| 8 0 5 | 1.6208 | 56.75 | 2 | 66.3 | 0.8 | 17.7 | 1.2 |
| 6 2 −2 | 1.6147 | 56.99 | 4 | 62.4 | 1.3 | 25.7 | 5.1 |
| 9 1 −6 | 1.6134 | 57.04 | 4 | 146.6 | 7.4 | 51.8 | 20.8 |
| 11 1 1 | 1.6090 | 57.21 | 4 | 36.0 | 0.4 | 14.2 | 1.6 |
| 6 0 −8 | 1.6059 | 57.33 | 2 | 82.8 | 1.2 | 20.1 | 1.6 |
| 2 2 −4 | 1.6019 | 57.48 | 4 | 47.4 | 0.8 | 19.2 | 2.8 |
| 4 0 7 | 1.5959 | 57.72 | 2 | 59.7 | 0.6 | 21.6 | 1.8 |
| 0 0 8 | 1.5929 | 57.84 | 2 | 199.1 | 6.6 | 49.4 | 9.3 |
| 0 2 4 | 1.5902 | 57.95 | 4 | 160.9 | 8.6 | 56.1 | 23.9 |
| 6 2 1 | 1.5826 | 58.25 | 4 | 220.7 | 16.0 | 61.7 | 28.6 |
| 6 2 −3 | 1.5753 | 58.55 | 4 | 182.5 | 10.8 | 56.5 | 23.8 |
| 10 0 −7 | 1.5726 | 58.66 | 2 | 83.2 | 1.1 | 23.2 | 2.0 |
| 12 0 2 | 1.5630 | 59.06 | 2 | 159.9 | 4.1 | 42.4 | 6.6 |
| 10 0 4 | 1.5617 | 59.11 | 2 | 69.3 | 0.8 | 18.6 | 1.3 |
| 7 1 5 | 1.5616 | 59.11 | 4 | 46.4 | 0.7 | 14.6 | 1.6 |
| 5 1 6 | 1.5583 | 59.25 | 4 | 70.9 | 1.6 | 24.8 | 4.5 |
| 2 2 4 | 1.5429 | 59.90 | 4 | 59.7 | 1.1 | 23.4 | 3.9 |
| 8 0 −8 | 1.5370 | 60.16 | 2 | 99.5 | 1.5 | 28.8 | 3.0 |
| 12 0 −6 | 1.5355 | 60.22 | 2 | 121.8 | 2.3 | 28.8 | 3.0 |
| 11 1 2 | 1.5328 | 60.34 | 4 | 42.2 | 0.5 | 17.5 | 2.2 |
| 6 2 2 | 1.5265 | 60.61 | 4 | 119.4 | 4.3 | 28.6 | 5.8 |
| 2 0 8 | 1.5180 | 60.99 | 2 | 119.9 | 2.1 | 30.3 | 3.2 |
| 6 2 −4 | 1.5168 | 61.04 | 4 | 75.4 | 1.7 | 18.6 | 2.4 |
| 3 1 7 | 1.5126 | 61.23 | 4 | 30.0 | 0.3 | 12.3 | 1.0 |
| 14 0 −1 | 1.5055 | 61.55 | 2 | 60.1 | 0.5 | 18.5 | 1.2 |
| 3 1 −8 | 1.5008 | 61.76 | 4 | 52.7 | 0.8 | 22.6 | 3.5 |
| 5 1 −8 | 1.4886 | 62.33 | 4 | 41.4 | 0.5 | 14.4 | 1.4 |
| 1 1 −8 | 1.4816 | 62.65 | 4 | 22.2 | 0.1 | 13.3 | 1.2 |
| 11 1 −6 | 1.4816 | 62.65 | 4 | 47.0 | 0.6 | 19.7 | 2.6 |
| 12 0 3 | 1.4697 | 63.22 | 2 | 146.1 | 2.9 | 42.3 | 5.9 |
| 6 2 −5 | 1.4453 | 64.41 | 4 | 78.6 | 1.6 | 20.9 | 2.8 |
| 4 0 8 | 1.4248 | 65.45 | 2 | 74.2 | 0.7 | 24.2 | 1.9 |
| 0 0 9 | 1.4159 | 65.92 | 2 | 83.8 | 0.9 | 25.7 | 2.1 |
| 9 1 5 | 1.4080 | 66.33 | 4 | 73.1 | 1.3 | 23.5 | 3.4 |
| 4 2 −6 | 1.3993 | 66.80 | 4 | 40.3 | 0.4 | 14.8 | 1.3 |
| 10 2 −2 | 1.3880 | 67.42 | 4 | 33.3 | 0.3 | 14.8 | 1.3 |
| 10 2 0 | 1.3705 | 68.40 | 4 | 55.3 | 0.7 | 16.1 | 1.5 |
| 6 2 −6 | 1.3671 | 68.59 | 4 | 163.6 | 6.2 | 44.5 | 11.7 |
| 3 1 8 | 1.3670 | 68.60 | 4 | 52.3 | 0.6 | 20.9 | 2.6 |
| 11 1 4 | 1.3592 | 69.05 | 4 | 51.4 | 0.6 | 15.2 | 1.4 |
| 2 0 9 | 1.3578 | 69.13 | 2 | 74.9 | 0.6 | 24.2 | 1.7 |
| 5 1 −9 | 1.3527 | 69.42 | 4 | 66.8 | 1.0 | 24.5 | 3.5 |
| 8 2 3 | 1.3500 | 69.58 | 4 | 76.5 | 1.3 | 21.9 | 2.8 |
| 12 0 −8 | 1.3472 | 69.75 | 2 | 77.4 | 0.7 | 21.0 | 1.3 |

### Limits

As a test, six supercells were drawn from the harmonic phonons' own distribution of displacements, with zero-point motion. This is the rms force that the harmonic constants miss in them, as a share of the whole, at the first of 100, 300 and 600 K where it passes 40%. The test's supercell is smaller than the phonons', and has harmonic constants of its own. A large share need not shift an element's mean frequency much.

| T (K) | All atoms of S15 | Li | Cr | As | Br |
| --- | --- | --- | --- | --- | --- |
| 300 | 63% | 85% | 30% | 30% | 64% |

Texture, absorption, anomalous scattering and diffuse scattering are left out. The neutron pattern is the nuclei's alone, with no magnetic lines. In S15 63% of the rms force at 300 K isn't harmonic, so its values at that temperature and above are rough. No separate long-range electric term is added to the phonons, so the splitting of longitudinal from transverse optical modes is missing at Γ and rough near it.

## Local structure and the atoms' vibrations of polymorph S15

The phonons here are calculated in the learned interatomic potential that was used for the structure search.

Total scattering and X-ray absorption fine structure see distances between atoms, blurred by vibration. Neighbours tend to move together, so the blur is less than their separate motions would give. For two atoms joined by the unit vector d, the mean square relative displacement is σ² = d·U₁·d + d·U₂·d − 2⟨(d·u₁)(d·u₂)⟩, where U is an atom's own mean square displacement and the last term is summed over all the phonons with their phases.

### Polymorph S15

The phonons are the learned potential's, from a supercell of 1580 atoms and a mesh of 20×8×6 wave vectors. Distances are those of its static structure, with no thermal expansion.

#### Near contacts

Each row is a set of contacts that symmetry makes equal, in the first shell of its two elements. Two elements are listed if their shortest distance is within 1.25 times the larger of their nearest-neighbour distances. A shell ends at the widest gap in their distances that begins within 1.35 times the shortest. σ² is in Å². The last column is the share of the two atoms' separate motion at 300 K that their moving together removes.

| Pair | Length (Å) | In the primitive cell | σ² at 20 K | σ² at 100 K | σ² at 200 K | σ² at 300 K | σ² at 450 K | σ² at 600 K | Correlation |
| --- | --- | --- | --- | --- | --- | --- | --- | --- | --- |
| Li–Li | 3.214 | 2 | 0.0191 | 0.0217 | 0.0300 | 0.0406 | 0.0579 | 0.0757 | 37% |
| Li–Li | 3.644 | 1 | 0.0176 | 0.0193 | 0.0257 | 0.0341 | 0.0481 | 0.0626 | 22% |
| Li–Li | 3.644 | 2 | 0.0177 | 0.0196 | 0.0261 | 0.0348 | 0.0491 | 0.0640 | 23% |
| Li–Li | 3.644 | 1 | 0.0213 | 0.0241 | 0.0341 | 0.0466 | 0.0668 | 0.0876 | 23% |
| Li–Li | 3.729 | 2 | 0.0182 | 0.0205 | 0.0280 | 0.0376 | 0.0534 | 0.0697 | 28% |
| Li–Br | 2.593 | 4 | 0.0102 | 0.0114 | 0.0155 | 0.0208 | 0.0296 | 0.0386 | 47% |
| Li–Br | 2.621 | 4 | 0.0103 | 0.0118 | 0.0162 | 0.0219 | 0.0312 | 0.0408 | 43% |
| Li–Br | 2.644 | 4 | 0.0105 | 0.0121 | 0.0169 | 0.0229 | 0.0326 | 0.0427 | 39% |
| Li–Br | 2.660 | 2 | 0.0112 | 0.0133 | 0.0191 | 0.0262 | 0.0377 | 0.0494 | 45% |
| Li–Br | 2.695 | 4 | 0.0124 | 0.0148 | 0.0219 | 0.0304 | 0.0439 | 0.0578 | 36% |
| Li–Br | 2.834 | 2 | 0.0210 | 0.0313 | 0.0539 | 0.0782 | 0.1156 | 0.1533 | 16% |
| Li–Br | 2.846 | 2 | 0.0207 | 0.0304 | 0.0521 | 0.0756 | 0.1117 | 0.1481 | 15% |
| Li–Br | 2.912 | 2 | 0.0347 | 0.0732 | 0.1373 | 0.2033 | 0.3032 | 0.4035 | 2% |
| Cr–As | 2.503 | 2 | 0.0023 | 0.0026 | 0.0035 | 0.0048 | 0.0068 | 0.0090 | 80% |
| Cr–As | 2.675 | 4 | 0.0031 | 0.0041 | 0.0064 | 0.0091 | 0.0133 | 0.0176 | 66% |
| Cr–Br | 2.529 | 4 | 0.0024 | 0.0027 | 0.0039 | 0.0054 | 0.0077 | 0.0102 | 82% |
| Cr–Br | 2.570 | 4 | 0.0027 | 0.0032 | 0.0047 | 0.0066 | 0.0095 | 0.0125 | 77% |
| Cr–Br | 2.571 | 4 | 0.0026 | 0.0030 | 0.0045 | 0.0062 | 0.0090 | 0.0118 | 79% |
| Cr–Br | 2.644 | 2 | 0.0032 | 0.0042 | 0.0067 | 0.0095 | 0.0139 | 0.0184 | 69% |
| Cr–Br | 2.823 | 2 | 0.0044 | 0.0063 | 0.0109 | 0.0158 | 0.0234 | 0.0310 | 62% |
| Cr–Br | 3.068 | 2 | 0.0057 | 0.0105 | 0.0191 | 0.0282 | 0.0419 | 0.0557 | 35% |
| As–As | 2.634 | 2 | 0.0028 | 0.0036 | 0.0057 | 0.0081 | 0.0118 | 0.0157 | 73% |

Where a shell is narrow, a measurement sees its thermal σ² and the static variance of its lengths added together. By kind, and split at any gap of over 0.2 Å, these are:

| Pair | Contacts in the primitive cell | Mean length (Å) | Static variance (Å²) | Thermal σ² at 20 K (Å²) | At 300 K | Range of lengths (Å) | Range of σ² at 300 K |
| --- | --- | --- | --- | --- | --- | --- | --- |
| Li–Li from 3.21 Å | 2 | 3.214 | 0.0000 | 0.0191 | 0.0406 | 3.214 to 3.214 | 0.0406 to 0.0406 |
| Li–Li from 3.64 Å | 6 | 3.672 | 0.0016 | 0.0185 | 0.0376 | 3.644 to 3.729 | 0.0341 to 0.0466 |
| Li–Br | 24 | 2.697 | 0.0106 | 0.0146 | 0.0480 | 2.593 to 2.912 | 0.0208 to 0.2033 |
| Cr–As | 6 | 2.618 | 0.0066 | 0.0028 | 0.0077 | 2.503 to 2.675 | 0.0048 to 0.0091 |
| Cr–Br from 2.53 Å | 16 | 2.601 | 0.0082 | 0.0029 | 0.0077 | 2.529 to 2.823 | 0.0054 to 0.0158 |
| Cr–Br from 3.07 Å | 2 | 3.068 | 0.0000 | 0.0057 | 0.0282 | 3.068 to 3.068 | 0.0282 to 0.0282 |
| As–As | 2 | 2.634 | 0.0000 | 0.0028 | 0.0081 | 2.634 to 2.634 | 0.0081 to 0.0081 |

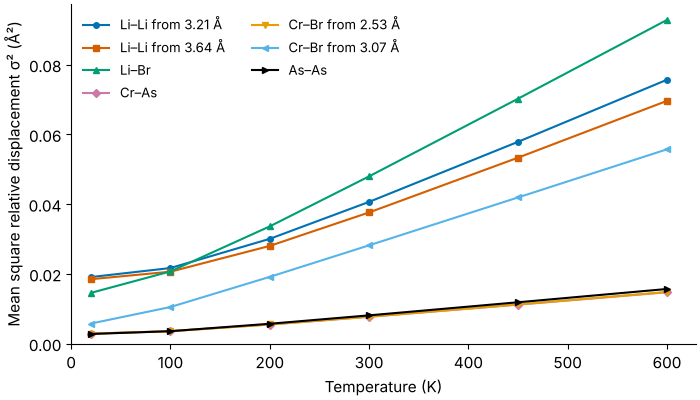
The mean σ² of each kind of near contact in S15. A stiff bond has a small value that rises slowly.

#### Pair distribution

Every pair within 13.5 Å adds a Gaussian of variance σ² at its distance. With ρᵢⱼ(r) the pairs of two elements per Å and per atom, each counted from both of its atoms, ρ the atoms per Å³ and w an element's weight, G(r) = Σ wᵢ·wⱼ·ρᵢⱼ(r)/(⟨w⟩²·r) − 4πr·ρ. Here ρ = 1/23.994. For X-rays w is taken as the atomic number, and for neutrons it is the natural element's scattering length in pymatgen's table. That length is negative for Li, whose pairs with the other elements give negative peaks. At 300 K, in 1/Å²:

| r (Å) | X-rays | neutrons |
| --- | --- | --- |
| 1.20 | −0.63 | −0.63 |
| 1.30 | −0.68 | −0.68 |
| 1.40 | −0.73 | −0.73 |
| 1.50 | −0.79 | −0.79 |
| 1.60 | −0.84 | −0.84 |
| 1.70 | −0.89 | −0.89 |
| 1.80 | −0.94 | −0.95 |
| 1.90 | −0.99 | −1.00 |
| 2.00 | −1.05 | −1.06 |
| 2.10 | −1.10 | −1.12 |
| 2.20 | −1.14 | −1.21 |
| 2.30 | −1.14 | −1.35 |
| 2.40 | −0.46 | −1.01 |
| 2.50 | 2.22 | 1.29 |
| 2.60 | 2.97 | 1.78 |
| 2.70 | 1.02 | −0.18 |
| 2.80 | −0.44 | −1.34 |
| 2.90 | −1.01 | −1.53 |
| 3.00 | −1.24 | −1.50 |
| 3.10 | −1.38 | −1.53 |
| 3.20 | −1.51 | −1.60 |
| 3.30 | −1.57 | −1.61 |
| 3.40 | −1.23 | −1.15 |
| 3.50 | 0.13 | 0.61 |
| 3.60 | 2.26 | 3.32 |
| 3.70 | 3.65 | 5.17 |
| 3.80 | 3.66 | 5.28 |
| 3.90 | 2.78 | 4.19 |
| 4.00 | 1.63 | 2.69 |
| 4.10 | 0.47 | 1.14 |
| 4.20 | −0.52 | −0.25 |
| 4.30 | −0.97 | −1.04 |
| 4.40 | −0.79 | −1.10 |
| 4.50 | −0.54 | −1.01 |
| 4.60 | −0.58 | −1.14 |
| 4.70 | −0.80 | −1.41 |
| 4.80 | −1.06 | −1.66 |
| 4.90 | −1.19 | −1.68 |
| 5.00 | −0.97 | −1.23 |
| 5.10 | −0.54 | −0.50 |
| 5.20 | −0.46 | −0.25 |
| 5.30 | −0.85 | −0.68 |
| 5.40 | −1.36 | −1.34 |
| 5.50 | −1.52 | −1.67 |
| 5.60 | −1.10 | −1.44 |
| 5.70 | −0.29 | −0.87 |
| 5.80 | 0.14 | −0.68 |
| 5.90 | −0.14 | −1.12 |
| 6.00 | −0.59 | −1.55 |
| 6.10 | −0.66 | −1.43 |
| 6.20 | −0.08 | −0.50 |
| 6.30 | 1.15 | 1.20 |
| 6.40 | 2.44 | 2.99 |
| 6.50 | 2.96 | 3.81 |
| 6.60 | 2.46 | 3.31 |
| 6.70 | 1.42 | 2.12 |
| 6.80 | 0.50 | 1.07 |
| 6.90 | −0.05 | 0.46 |
| 7.00 | −0.24 | 0.23 |
| 7.10 | −0.08 | 0.41 |
| 7.20 | 0.26 | 0.76 |
| 7.30 | 0.21 | 0.65 |
| 7.40 | −0.42 | −0.16 |
| 7.50 | −1.05 | −0.99 |
| 7.60 | −1.15 | −1.25 |
| 7.70 | −0.83 | −1.05 |
| 7.80 | −0.54 | −0.85 |
| 7.90 | −0.48 | −0.82 |
| 8.00 | −0.31 | −0.59 |

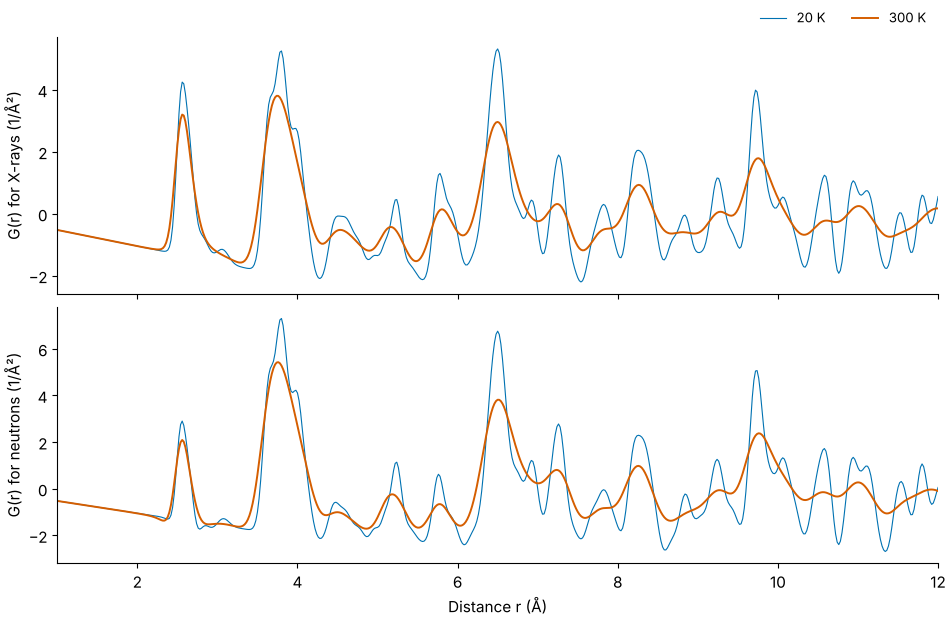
The reduced pair distribution function of S15 at 20 and 300 K, weighted for X-rays and for neutrons. The peaks' widths come from harmonic vibration alone, with no instrument's blur.

#### Kinetic energies and isotopes

An atom's kinetic energy K is half of its share of every mode's energy, and its mean force constant is its mass times its mean square angular frequency. K exceeds the classical 3kT/2 by an amount that, when hot, goes as the force constant over the mass, so among one element's sites the stiffest draws the heavy isotopes most. Modes too soft to count elsewhere are given their classical energy here. For a nominal isotope one unit heavier than the element's mean mass m, whether or not it has one, ln β = (K/kT − 3/2)/(m + 1), to first order in the mass. For the first site below at 300 K that is (42.849/25.852 − 1.5)/(6.94 + 1) = 19.83×10⁻³. Between two phases at equilibrium the difference of their 1000 ln β is the vibrational part of the fractionation, per thousand. In the heaviest elements the nucleus's size matters more.

| Element | Atoms | Nearest neighbour (Å) | K at 20 K (meV) | K at 300 K | K at 600 K | Force constant (N/m) | 1000 ln β at 300 K | At 600 K |
| --- | --- | --- | --- | --- | --- | --- | --- | --- |
| Li | 1 | 2.621 | 20.048 | 42.849 | 79.639 | 23 | 19.83 | 5.07 |
| Li | 2 | 2.593 | 21.364 | 43.065 | 79.748 | 24 | 20.88 | 5.34 |
| Li | 1 | 2.660 | 22.605 | 43.254 | 79.839 | 25 | 21.81 | 5.56 |
| Cr | 2 | 2.503 | 16.802 | 41.562 | 78.970 | 117 | 2.03 | 0.52 |
| Cr | 2 | 2.529 | 16.801 | 41.676 | 79.030 | 122 | 2.11 | 0.54 |
| As | 2 | 2.503 | 12.902 | 40.459 | 78.406 | 101 | 0.86 | 0.22 |
| Br | 2 | 2.571 | 10.604 | 39.918 | 78.131 | 73 | 0.55 | 0.14 |
| Br | 2 | 2.644 | 9.535 | 39.664 | 78.002 | 57 | 0.42 | 0.11 |
| Br | 2 | 2.593 | 9.507 | 39.654 | 77.997 | 56 | 0.42 | 0.11 |
| Br | 2 | 2.529 | 10.512 | 39.996 | 78.171 | 78 | 0.58 | 0.15 |
| Br | 2 | 2.570 | 10.501 | 39.903 | 78.123 | 72 | 0.54 | 0.14 |

### Limits

As a test, six supercells were drawn from the harmonic phonons' own distribution of displacements, with zero-point motion. This is the rms force that the harmonic constants miss in them, as a share of the whole, at the first of 100, 300 and 600 K where it passes 40%. The test's supercell is smaller than the phonons', and has harmonic constants of its own. A large share need not shift an element's mean frequency much.

| T (K) | All atoms of S15 | Li | Cr | As | Br |
| --- | --- | --- | --- | --- | --- |
| 300 | 63% | 85% | 30% | 30% | 64% |

The motion is harmonic, so the peaks are symmetric. These values have no error bar of their own. The potential has no spins, so magnetic order, its heat capacity and its coupling to the lattice are left out. In S15 63% of the rms force at 300 K isn't harmonic, so its values at that temperature and above are rough. No separate long-range electric term is added to the phonons, so the splitting of longitudinal from transverse optical modes is missing at Γ and rough near it.

## Thermoelectric transport in Li2Cr2AsBr5 (S15)

The bands are VASP's, in r²SCAN, with a Hubbard U where the polymorph has one.

The values are those of state S15, which stands for the polymorph. The bands, and any rates of scattering, are those of the calculation of the carriers.

### From the bands alone

The Seebeck coefficient S is the mean entropy that a carrier takes with it, over its charge. It depends on how the time between collisions changes with energy, and not on its size, so with few carriers, all of one kind, the bands nearly settle it. Rigid bands are filled to each doping. Two simple models show how much it hangs on the scattering: one time for all carriers, and a rate in proportion to the density of states, as sound waves give. σ/τ is the conductivity for each second of that one time. A mean S is tr(σS)/tr σ, in which each direction counts by its conductivity, so off-diagonal terms can put it outside the three entries shown. The second model's rate can turn the sign of S, which is that model's doing and no prediction. Where heat excites about as many carriers as the doping gives, electrons and holes cancel in S, which then hangs on the gap and on the ratio of their times.

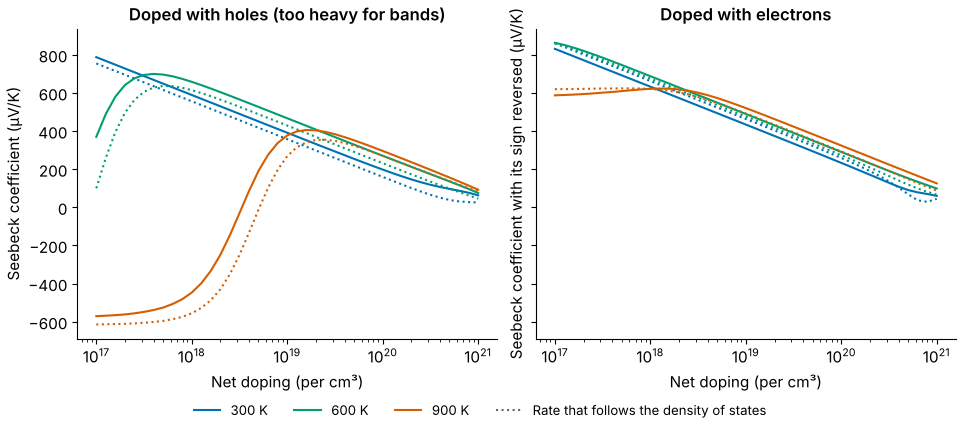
The Seebeck coefficient of Li2Cr2AsBr5 (S15) from its bands alone, for grains side by side. Solid lines give every carrier the same time between collisions, and dotted ones a rate of scattering in proportion to the density of states. Where the carriers are too heavy for bands, the values are only formal.

With holes, which are too heavy for band transport, so that these are formal values, BoltzTraP2's sums give the following, with S in μV/K:

| T (K) | Net doping per cm³ | Fermi level into the band (eV) | S xx | S yy | S zz | Mean S | Mean S in the second model | σ/τ (S/(m s)) |
| --- | --- | --- | --- | --- | --- | --- | --- | --- |
| 300 | 10¹⁷ | −0.192 | +880 | +773 | +902 | +788 | +755 | 4.98×10¹⁴ |
| 300 | 3×10¹⁷ | −0.163 | +785 | +678 | +807 | +693 | +660 | 1.49×10¹⁵ |
| 300 | 10¹⁸ | −0.132 | +682 | +574 | +703 | +589 | +556 | 4.98×10¹⁵ |
| 300 | 3×10¹⁸ | −0.103 | +588 | +480 | +609 | +495 | +462 | 1.49×10¹⁶ |
| 300 | 10¹⁹ | −0.072 | +486 | +376 | +505 | +391 | +358 | 4.93×10¹⁶ |
| 300 | 3×10¹⁹ | −0.042 | +396 | +281 | +412 | +298 | +263 | 1.44×10¹⁷ |
| 300 | 10²⁰ | −0.007 | +306 | +178 | +313 | +198 | +160 | 4.44×10¹⁷ |
| 300 | 3×10²⁰ | +0.033 | +227 | +91 | +229 | +121 | +70 | 1.08×10¹⁸ |
| 300 | 10²¹ | +0.097 | +91 | +41 | +130 | +63 | +26 | 2.49×10¹⁸ |
| 600 | 10¹⁷ | −0.433 | +888 | +238 | +860 | +370 | +100 | 4.07×10¹⁴ |
| 600 | 3×10¹⁷ | −0.379 | +821 | +648 | +839 | +692 | +599 | 9.10×10¹⁴ |
| 600 | 10¹⁸ | −0.317 | +721 | +635 | +745 | +658 | +615 | 2.91×10¹⁵ |
| 600 | 3×10¹⁸ | −0.260 | +626 | +549 | +651 | +570 | +531 | 8.69×10¹⁵ |
| 600 | 10¹⁹ | −0.197 | +522 | +447 | +547 | +467 | +429 | 2.88×10¹⁶ |
| 600 | 3×10¹⁹ | −0.140 | +427 | +352 | +452 | +373 | +335 | 8.55×10¹⁶ |
| 600 | 10²⁰ | −0.075 | +322 | +249 | +347 | +270 | +232 | 2.74×10¹⁷ |
| 600 | 3×10²⁰ | −0.010 | +222 | +158 | +248 | +178 | +139 | 7.45×10¹⁷ |
| 600 | 10²¹ | +0.079 | +95 | +61 | +126 | +75 | +45 | 1.85×10¹⁸ |
| 900 | 10¹⁷ | −0.514 | +499 | −617 | +42 | −571 | −614 | 1.97×10¹⁶ |
| 900 | 3×10¹⁷ | −0.507 | +524 | −604 | +105 | −550 | −606 | 1.83×10¹⁶ |
| 900 | 10¹⁸ | −0.481 | +576 | −533 | +295 | −447 | −556 | 1.47×10¹⁶ |
| 900 | 3×10¹⁸ | −0.426 | +590 | −197 | +516 | −57 | −274 | 1.23×10¹⁶ |
| 900 | 10¹⁹ | −0.339 | +517 | +318 | +529 | +377 | +269 | 2.21×10¹⁶ |
| 900 | 3×10¹⁹ | −0.254 | +425 | +368 | +447 | +387 | +350 | 6.03×10¹⁶ |
| 900 | 10²⁰ | −0.158 | +320 | +283 | +344 | +296 | +271 | 1.94×10¹⁷ |
| 900 | 3×10²⁰ | −0.066 | +221 | +191 | +245 | +202 | +180 | 5.39×10¹⁷ |
| 900 | 10²¹ | +0.054 | +98 | +88 | +124 | +92 | +83 | 1.39×10¹⁸ |

With four different tenths of the k-points left out of the fit, the mean S at 300 K and 10¹⁹ holes per cm³ is +391.3, +390.2, +390.9 and +391.4.

With electrons, BoltzTraP2's sums give the following, with S in μV/K:

| T (K) | Net doping per cm³ | Fermi level into the band (eV) | S xx | S yy | S zz | Mean S | Mean S in the second model | σ/τ (S/(m s)) |
| --- | --- | --- | --- | --- | --- | --- | --- | --- |
| 300 | 10¹⁷ | −0.197 | −742 | −833 | −824 | −831 | −861 | 1.49×10¹⁵ |
| 300 | 3×10¹⁷ | −0.169 | −647 | −739 | −729 | −737 | −766 | 4.46×10¹⁵ |
| 300 | 10¹⁸ | −0.138 | −543 | −635 | −625 | −633 | −663 | 1.49×10¹⁶ |
| 300 | 3×10¹⁸ | −0.109 | −449 | −540 | −531 | −538 | −568 | 4.46×10¹⁶ |
| 300 | 10¹⁹ | −0.078 | −344 | −436 | −428 | −434 | −464 | 1.49×10¹⁷ |
| 300 | 3×10¹⁹ | −0.048 | −248 | −341 | −337 | −339 | −368 | 4.49×10¹⁷ |
| 300 | 10²⁰ | −0.011 | −140 | −235 | −248 | −233 | −259 | 1.52×10¹⁸ |
| 300 | 3×10²⁰ | +0.035 | −42 | −134 | −225 | −134 | −143 | 4.89×10¹⁸ |
| 300 | 10²¹ | +0.160 | −35 | −60 | −43 | −60 | −45 | 2.11×10¹⁹ |
| 600 | 10¹⁷ | −0.421 | −432 | −869 | −781 | −863 | −859 | 1.83×10¹⁵ |
| 600 | 3×10¹⁷ | −0.367 | −651 | −791 | −828 | −789 | −777 | 5.19×10¹⁵ |
| 600 | 10¹⁸ | −0.305 | −596 | −689 | −743 | −688 | −675 | 1.72×10¹⁶ |
| 600 | 3×10¹⁸ | −0.248 | −506 | −594 | −650 | −593 | −581 | 5.15×10¹⁶ |
| 600 | 10¹⁹ | −0.185 | −402 | −491 | −547 | −490 | −477 | 1.72×10¹⁷ |
| 600 | 3×10¹⁹ | −0.127 | −308 | −396 | −452 | −395 | −381 | 5.18×10¹⁷ |
| 600 | 10²⁰ | −0.059 | −205 | −291 | −348 | −291 | −273 | 1.75×10¹⁸ |
| 600 | 3×10²⁰ | +0.016 | −119 | −196 | −247 | −195 | −169 | 5.50×10¹⁸ |
| 600 | 10²¹ | +0.150 | −42 | −99 | −91 | −99 | −67 | 2.06×10¹⁹ |
| 900 | 10¹⁷ | −0.483 | +469 | −627 | −24 | −588 | −620 | 2.13×10¹⁶ |
| 900 | 3×10¹⁷ | −0.475 | +434 | −634 | −90 | −601 | −623 | 2.31×10¹⁶ |
| 900 | 10¹⁸ | −0.450 | +285 | −640 | −283 | −621 | −621 | 3.09×10¹⁶ |
| 900 | 3×10¹⁸ | −0.394 | −117 | −609 | −517 | −604 | −582 | 6.10×10¹⁶ |
| 900 | 10¹⁹ | −0.307 | −378 | −522 | −536 | −521 | −492 | 1.85×10¹⁷ |
| 900 | 3×10¹⁹ | −0.221 | −340 | −428 | −455 | −428 | −399 | 5.50×10¹⁷ |
| 900 | 10²⁰ | −0.123 | −244 | −325 | −351 | −324 | −293 | 1.84×10¹⁸ |
| 900 | 3×10²⁰ | −0.021 | −154 | −229 | −248 | −229 | −195 | 5.65×10¹⁸ |
| 900 | 10²¹ | +0.130 | −59 | −126 | −121 | −126 | −88 | 1.94×10¹⁹ |

With four different tenths of the k-points left out of the fit, the mean S at 300 K and 10¹⁹ electrons per cm³ is −434.0, −434.1, −434.1 and −434.1.

### Limits

The error bar on a Seebeck coefficient from the bands alone is its largest change when a tenth of the k-points is left out of the fit. That covers the sampling alone, and not the functional or the model. Along [−1 −2 0] and (0.01, 0.00, 1.00) the electrons' mass is over 3, so their motion that way would be by hopping, and band transport's values along it aren't to be believed. Spin–orbit coupling is left out of S15, though heavy elements make up much of a band edge in the run that relaxed the cell, so that side's mass is uncertain. U − J is 2.1 eV on Cr d, as fixed by matching HSE06's moment in this compound. The moments were started parallel, as in the lowest of the calculated orders, and the cell ended with 16.0 μB. That state is kept at every temperature. That parts the two spins' edges by 484 meV for holes and 130 meV for electrons. Once heat disorders the moments both spins would count alike, which can double a band's effective density of states and add up to (k/e) ln 2 to the size of its Seebeck coefficient. Any open shell's filling is the one in which the run settled, and wasn't compared with others. No power factor is given. Moments that heat has disordered would scatter the carriers and change their bands, which this calculation leaves out. The holes are so heavy that they may hop, and the Seebeck coefficient of a band then doesn't apply. The bands are taken as rigid, and as they are at 0 K. Whether the crystal can be doped so far, or survives these temperatures, isn't decided here.
